# Simulated properties of Na2Li2TiSiF12, polymorph S45

The nominal charges in Na2Li2TiSiF12 are Na +1, Li +1, Ti +4, Si +4 and F -1. A structure search gave the polymorphs and their orderings their names. “The learned potential” is the interatomic potential of that search. Our DFT code, like VASP, is a plane-wave DFT code. These logs supplement a report on the compound, whose other calculations supply the inputs that aren't derived here.

S45, an ordered state, as relaxed in r²SCAN+rVV10 with no U, in fractional coordinates:
P1; a 8.528, b 9.689, c 9.806, α 119.6, β 115.8, γ 90.0
Na 0.376 0.005 0.002
Na 0.624 0.815 0.621
Na 0.993 0.690 0.372
Na 0.377 0.499 0.999
Na 0.618 0.307 0.617
Na 0.996 0.188 0.376
Li 0.691 0.248 0.996
Li 0.999 0.097 0.693
Li 0.301 0.901 0.302
Li 0.701 0.755 0.006
Li 0.990 0.599 0.695
Li 0.302 0.400 0.294
Ti 0.999 0.000 0.999
Ti 0.331 0.579 0.665
Ti 0.996 0.498 0.997
Si 0.664 0.923 0.332
Si 0.330 0.077 0.664
Si 0.665 0.422 0.330
F 0.520 0.024 0.758
F 0.235 0.883 0.475
F 0.237 0.025 0.760
F 0.760 0.976 0.239
F 0.760 0.117 0.522
F 0.476 0.978 0.239
F 0.850 0.876 0.440
F 0.583 0.730 0.144
F 0.554 0.863 0.410
F 0.790 0.336 0.896
F 0.102 0.992 0.206
F 0.099 0.335 0.893
F 0.894 0.663 0.101
F 0.899 0.007 0.791
F 0.204 0.662 0.104
F 0.142 0.137 0.586
F 0.439 0.270 0.852
F 0.408 0.122 0.555
F 0.539 0.525 0.779
F 0.237 0.365 0.456
F 0.216 0.515 0.758
F 0.758 0.475 0.235
F 0.756 0.616 0.518
F 0.474 0.471 0.233
F 0.853 0.378 0.440
F 0.588 0.228 0.144
F 0.557 0.361 0.410
F 0.793 0.834 0.893
F 0.099 0.489 0.203
F 0.103 0.836 0.897
F 0.890 0.159 0.097
F 0.893 0.506 0.790
F 0.205 0.164 0.102
F 0.127 0.652 0.591
F 0.462 0.790 0.869
F 0.406 0.623 0.535
Na has 6 F at 2.17–2.34 Å; Li has 6 F at 1.96–2.10 Å; Ti has 6 F at 1.86–1.88 Å; Si has 6 F at 1.69–1.70 Å.
By those neighbours, no two Na share an anion; no two Li share an anion; no two Ti share an anion; no two Si share an anion. All the bonds between cations and anions together form a three-dimensional network.

A calculation below may use another cell or other axes, or relax the structure again.

## Charges and bonding of Na2Li2TiSiF12 in polymorph S45

It is one ordered structure, in space group P1.

Bader's analysis divides space at the surfaces across which the electron density has no gradient, so that each nucleus has a basin. The basins were found in the density of all electrons, rebuilt from the projector-augmented waves, with the weights of Yu and Trinkle in critic2. The smooth valence density was then added up in them, since a grid can't resolve the cusps at the nuclei.

The cell has 54 atoms, and these vectors in Å, which fix the axes x, y and z and all fractional coordinates: a₁ = (8.5276, -0.0005, -0.0010); a₂ = (-0.0013, 9.6888, -0.0008); a₃ = (-4.2634, -4.8442, 7.3854). The density is that of r²SCAN+rVV10 in VASP at 600 eV, on a 3×3×3 mesh of k-points, and is tabulated on a grid of 144×162×180 points.

```
       N       E                     dE             d eps       ncg     rms          rms(c)
DAV:   1    -0.403428429517E+03   -0.40343E+03   -0.83110E+00 10584   0.210E+01    0.635E+00
DAV:   2    -0.402584209910E+03    0.84422E+00   -0.18340E+00 11160   0.145E+01    0.336E+00
DAV:   3    -0.402565956199E+03    0.18254E-01   -0.21721E-01 11528   0.465E+00    0.219E+00
DAV:   4    -0.402570737564E+03   -0.47814E-02   -0.93740E-02 12112   0.214E+00    0.535E-01
DAV:   5    -0.402567784459E+03    0.29531E-02   -0.13790E-02 10272   0.113E+00    0.277E-01
DAV:   6    -0.402568552309E+03   -0.76785E-03   -0.73060E-03 12056   0.435E-01    0.118E-01
DAV:   7    -0.402568480969E+03    0.71341E-04   -0.83902E-04 10258   0.310E-01    0.720E-02
DAV:   8    -0.402568647747E+03   -0.16678E-03   -0.32441E-04 10504   0.882E-02    0.375E-02
DAV:   9    -0.402568667440E+03   -0.19692E-04   -0.77189E-05  6566   0.923E-02    0.733E-03
DAV:  10    -0.402568676195E+03   -0.87559E-05   -0.18780E-05  4456   0.340E-02
   1 F= -.40256868E+03 E0= -.40256868E+03  d E =-.615106E-34
```

This is critic2's table, with the atoms in order of atomic number. Volumes are in bohr³, each of 0.14818 Å³. The last column has the valence electrons in each basin, and the columns cp, ncp and mult, which label the sites, aren't used. Nor are Pop and Lap, the sums of the whole density and its Laplacian, which the cusps spoil.

```
* Integrated atomic properties
# Integrable properties 1 to 4
# Id   cp   ncp   Name  Z   mult     Volume            Pop             Lap          electrons
  1    1    1      Li   3   --   2.10319097E+01  2.07408475E+00 -6.48071801E-03  2.07380887E+00
  2    2    2      Li   3   --   2.10276793E+01  2.07412343E+00  1.59661070E-01  2.07421189E+00
  3    3    3      Li   3   --   2.11652061E+01  2.07363252E+00  5.19668205E-01  2.07347103E+00
  4    4    4      Li   3   --   2.05873902E+01  2.07567712E+00  5.62154724E-03  2.07571309E+00
  5    5    5      Li   3   --   2.06847981E+01  2.07526672E+00 -7.51657005E-01  2.07565628E+00
  6    6    6      Li   3   --   2.04986189E+01  2.07798810E+00  2.88834303E-01  2.07634808E+00
  7    7    7      F    9   --   9.69190031E+01  9.85814082E+00  4.58267225E-02  7.86357084E+00
  8    8    8      F    9   --   9.69159269E+01  9.86122884E+00  3.76191484E-01  7.86459493E+00
  9    9    9      F    9   --   9.63645004E+01  9.85766139E+00  7.61589806E-02  7.86096914E+00
  10   10   10     F    9   --   9.58505888E+01  9.87118048E+00  6.91712004E-01  7.86126528E+00
  11   11   11     F    9   --   9.75488300E+01  9.87028269E+00  3.42755156E-01  7.86475386E+00
  12   12   12     F    9   --   9.74691837E+01  9.88410523E+00 -1.21164292E+00  7.86354673E+00
  13   13   13     F    9   --   9.33163596E+01  9.89764231E+00 -3.84926918E-02  7.86196321E+00
  14   14   14     F    9   --   9.37198177E+01  9.90071788E+00  1.87608460E+00  7.86309521E+00
  15   15   15     F    9   --   9.31065973E+01  9.85382463E+00 -3.85456880E-01  7.85956111E+00
  16   16   16     F    9   --   1.00098548E+02  9.70933571E+00 -6.31656769E-01  7.72639651E+00
  17   17   17     F    9   --   9.97192809E+01  9.73177553E+00  3.79489340E-01  7.72589989E+00
  18   18   18     F    9   --   9.98018813E+01  9.70260397E+00  8.92172462E-01  7.72575123E+00
  19   19   19     F    9   --   9.90326121E+01  9.74822933E+00 -1.76924315E-01  7.72978419E+00
  20   20   20     F    9   --   1.00580077E+02  9.72422309E+00 -2.61006167E-01  7.72860533E+00
  21   21   21     F    9   --   1.01064623E+02  9.70850901E+00 -1.31800481E+00  7.72842518E+00
  22   22   22     F    9   --   9.29084247E+01  9.86170630E+00 -2.54680134E-01  7.86215587E+00
  23   23   23     F    9   --   9.30770637E+01  9.86854023E+00  4.46068943E-01  7.86348539E+00
  24   24   24     F    9   --   9.25862430E+01  9.90698878E+00 -6.53690202E-01  7.85966839E+00
  25   25   25     F    9   --   1.00074059E+02  9.71680431E+00  2.23753868E-01  7.72894248E+00
  26   26   26     F    9   --   1.00194926E+02  9.71116505E+00  1.79275354E-01  7.73037979E+00
  27   27   27     F    9   --   9.97954983E+01  9.73686033E+00 -4.39137790E-01  7.72888442E+00
  28   28   28     F    9   --   9.74388458E+01  9.85566263E+00  1.06170092E-01  7.86150360E+00
  29   29   29     F    9   --   9.64099956E+01  9.87017194E+00  1.80483738E-01  7.86426689E+00
  30   30   30     F    9   --   9.58950436E+01  9.84794732E+00 -6.47072960E-01  7.86324083E+00
  31   31   31     F    9   --   9.34774630E+01  9.86072534E+00  3.00598143E-01  7.86254767E+00
  32   32   32     F    9   --   9.29690421E+01  9.86420407E+00 -2.70747323E-01  7.86272515E+00
  33   33   33     F    9   --   9.31290663E+01  9.91430171E+00  9.24652262E-01  7.86006538E+00
  34   34   34     F    9   --   9.99186804E+01  9.70165044E+00 -3.17319310E+00  7.72754675E+00
  35   35   35     F    9   --   9.98934615E+01  9.72812969E+00  5.44168433E-01  7.72650742E+00
  36   36   36     F    9   --   9.98268502E+01  9.71207780E+00 -2.80529532E-01  7.72676840E+00
  37   37   37     F    9   --   1.00630560E+02  9.72519417E+00  2.15264350E-01  7.72441043E+00
  38   38   38     F    9   --   9.89640240E+01  9.76687505E+00 -7.20167279E-01  7.72591431E+00
  39   39   39     F    9   --   9.90281742E+01  9.74211304E+00 -4.46199153E+00  7.72847507E+00
  40   40   40     F    9   --   9.59659050E+01  9.71030724E+00  6.69447381E-01  7.71917325E+00
  41   41   41     F    9   --   9.62211675E+01  9.71125268E+00  2.63083943E+00  7.72146602E+00
  42   42   42     F    9   --   9.62580635E+01  9.69877192E+00 -5.07127341E-01  7.71957568E+00
  43   43   43     Na   11  --   5.24949802E+01  1.00788835E+01  3.04652443E+00  6.09900887E+00
  44   44   44     Na   11  --   5.25679400E+01  1.00366452E+01 -2.59103760E-01  6.09914875E+00
  45   45   45     Na   11  --   5.25114195E+01  1.00266580E+01 -1.90841830E-01  6.09906322E+00
  46   46   46     Na   11  --   5.32161779E+01  1.00923157E+01 -7.35248893E-01  6.09706916E+00
  47   47   47     Na   11  --   5.31100505E+01  1.01588867E+01 -1.89870779E-01  6.09727160E+00
  48   48   48     Na   11  --   5.31833993E+01  1.00714791E+01 -1.29466801E+00  6.09719075E+00
  49   49   49     Si   14  --   1.59075960E+01  1.05116075E+01 -1.75556875E-01  6.53435140E-01
  50   50   50     Si   14  --   1.59126467E+01  1.06078824E+01  6.94502592E-02  6.53406523E-01
  51   51   51     Si   14  --   1.59034442E+01  1.05636324E+01 -5.80839994E-01  6.53249114E-01
  52   52   52     Ti   22  --   4.37533374E+01  2.10570794E+01  6.41321306E+00  9.46741635E+00
  53   53   53     Ti   22  --   4.38038383E+01  1.96929057E+01 -2.86931972E+00  9.47265128E+00
  54   54   54     Ti   22  --   4.37947914E+01  1.92134273E+01  8.81023698E-01  9.46599349E+00
------------------------------------------------------------------------------------------------
  Sum                            4.11732561E+03  5.17253086E+02 -2.47351029E-11  3.59999999E+02
```

critic2 took 11.9 s, reading the grids included, with 16 threads (Intel(R) Xeon(R) Processor).

The basins hold 360.000 of the cell's 360 valence electrons, and fill 610.12 of its 610.12 Å³. An atom's charge is the valence count that the calculation gives it, less the electrons N in its basin. Its radius is that of a sphere of the basin's volume.

| Site | Atoms | Fractional position | Valence | N | Charge (e) | Volume (Å³) | Radius (Å) |
| --- | --- | --- | --- | --- | --- | --- | --- |
| Na1 | 1 | 0.626 0.997 0.002 | 7 | 6.099 | +0.901 | 7.78 | 1.23 |
| Na2 | 1 | 0.997 0.806 0.621 | 7 | 6.099 | +0.901 | 7.79 | 1.23 |
| Na3 | 1 | 0.379 0.682 0.372 | 7 | 6.099 | +0.901 | 7.78 | 1.23 |
| Na4 | 1 | 0.622 0.500 0.999 | 7 | 6.097 | +0.903 | 7.89 | 1.23 |
| Na5 | 1 | 0.999 0.310 0.617 | 7 | 6.097 | +0.903 | 7.87 | 1.23 |
| Na6 | 1 | 0.380 0.188 0.376 | 7 | 6.097 | +0.903 | 7.88 | 1.23 |
| Li1 | 1 | 0.305 0.748 0.996 | 3 | 2.074 | +0.926 | 3.12 | 0.91 |
| Li2 | 1 | 0.694 0.596 0.693 | 3 | 2.074 | +0.926 | 3.12 | 0.91 |
| Li3 | 1 | 0.001 0.401 0.302 | 3 | 2.074 | +0.926 | 3.14 | 0.91 |
| Li4 | 1 | 0.304 0.251 0.006 | 3 | 2.076 | +0.924 | 3.05 | 0.90 |
| Li5 | 1 | 0.705 0.096 0.695 | 3 | 2.076 | +0.924 | 3.07 | 0.90 |
| Li6 | 1 | 0.993 0.895 0.294 | 3 | 2.076 | +0.924 | 3.04 | 0.90 |
| Ti1 | 1 | 0.000 0.999 0.999 | 12 | 9.467 | +2.533 | 6.48 | 1.16 |
| Ti2 | 1 | 0.334 0.086 0.665 | 12 | 9.473 | +2.527 | 6.49 | 1.16 |
| Ti3 | 1 | 0.001 0.499 0.997 | 12 | 9.466 | +2.534 | 6.49 | 1.16 |
| Si1 | 1 | 0.669 0.409 0.332 | 4 | 0.653 | +3.347 | 2.36 | 0.83 |
| Si2 | 1 | 0.334 0.587 0.664 | 4 | 0.653 | +3.347 | 2.36 | 0.83 |
| Si3 | 1 | 0.666 0.909 0.330 | 4 | 0.653 | +3.347 | 2.36 | 0.83 |
| F1 | 1 | 0.238 0.734 0.758 | 7 | 7.864 | -0.864 | 14.36 | 1.51 |
| F2 | 1 | 0.240 0.592 0.475 | 7 | 7.865 | -0.865 | 14.36 | 1.51 |
| F3 | 1 | 0.523 0.735 0.760 | 7 | 7.861 | -0.861 | 14.28 | 1.51 |
| F4 | 1 | 0.479 0.263 0.239 | 7 | 7.861 | -0.861 | 14.20 | 1.50 |
| F5 | 1 | 0.763 0.406 0.522 | 7 | 7.865 | -0.865 | 14.46 | 1.51 |
| F6 | 1 | 0.763 0.261 0.239 | 7 | 7.864 | -0.864 | 14.44 | 1.51 |
| F7 | 1 | 0.590 0.564 0.440 | 7 | 7.862 | -0.862 | 13.83 | 1.49 |
| F8 | 1 | 0.560 0.413 0.144 | 7 | 7.863 | -0.863 | 13.89 | 1.49 |
| F9 | 1 | 0.856 0.547 0.410 | 7 | 7.860 | -0.860 | 13.80 | 1.49 |
| F10 | 1 | 0.106 0.560 0.896 | 7 | 7.726 | -0.726 | 14.83 | 1.52 |
| F11 | 1 | 0.103 0.214 0.206 | 7 | 7.726 | -0.726 | 14.78 | 1.52 |
| F12 | 1 | 0.794 0.558 0.893 | 7 | 7.726 | -0.726 | 14.79 | 1.52 |
| F13 | 1 | 0.207 0.438 0.101 | 7 | 7.730 | -0.730 | 14.68 | 1.52 |
| F14 | 1 | 0.892 0.784 0.791 | 7 | 7.729 | -0.729 | 14.90 | 1.53 |
| F15 | 1 | 0.900 0.442 0.104 | 7 | 7.728 | -0.728 | 14.98 | 1.53 |
| F16 | 1 | 0.443 0.449 0.586 | 7 | 7.862 | -0.862 | 13.77 | 1.49 |
| F17 | 1 | 0.413 0.581 0.852 | 7 | 7.864 | -0.864 | 13.79 | 1.49 |
| F18 | 1 | 0.147 0.433 0.555 | 7 | 7.860 | -0.860 | 13.72 | 1.49 |
| F19 | 1 | 0.241 0.254 0.779 | 7 | 7.729 | -0.729 | 14.83 | 1.52 |
| F20 | 1 | 0.219 0.091 0.456 | 7 | 7.730 | -0.730 | 14.85 | 1.52 |
| F21 | 1 | 0.542 0.243 0.758 | 7 | 7.729 | -0.729 | 14.79 | 1.52 |
| F22 | 1 | 0.477 0.761 0.235 | 7 | 7.862 | -0.862 | 14.44 | 1.51 |
| F23 | 1 | 0.762 0.902 0.518 | 7 | 7.864 | -0.864 | 14.29 | 1.51 |
| F24 | 1 | 0.759 0.762 0.233 | 7 | 7.863 | -0.863 | 14.21 | 1.50 |
| F25 | 1 | 0.587 0.061 0.440 | 7 | 7.862 | -0.862 | 13.85 | 1.49 |
| F26 | 1 | 0.556 0.916 0.144 | 7 | 7.863 | -0.863 | 13.78 | 1.49 |
| F27 | 1 | 0.853 0.048 0.410 | 7 | 7.860 | -0.860 | 13.80 | 1.49 |
| F28 | 1 | 0.100 0.059 0.893 | 7 | 7.728 | -0.728 | 14.81 | 1.52 |
| F29 | 1 | 0.104 0.714 0.203 | 7 | 7.726 | -0.726 | 14.80 | 1.52 |
| F30 | 1 | 0.794 0.061 0.897 | 7 | 7.727 | -0.727 | 14.79 | 1.52 |
| F31 | 1 | 0.207 0.938 0.097 | 7 | 7.724 | -0.724 | 14.91 | 1.53 |
| F32 | 1 | 0.897 0.284 0.790 | 7 | 7.726 | -0.726 | 14.66 | 1.52 |
| F33 | 1 | 0.897 0.938 0.102 | 7 | 7.729 | -0.729 | 14.67 | 1.52 |
| F34 | 1 | 0.464 0.939 0.591 | 7 | 7.719 | -0.719 | 14.22 | 1.50 |
| F35 | 1 | 0.407 0.079 0.869 | 7 | 7.721 | -0.721 | 14.26 | 1.50 |
| F36 | 1 | 0.129 0.912 0.535 | 7 | 7.720 | -0.720 | 14.26 | 1.50 |

For an error bar the charges were found again in r²SCAN with lighter settings: 500 eV, a 2×1×2 mesh, a grid of 120×144×144 points and no rVV10.

```
* Integrated atomic properties
# Integrable properties 1 to 4
# Id   cp   ncp   Name  Z   mult     Volume            Pop             Lap          electrons
  1    1    1      Li   3   --   2.12583191E+01  2.07492324E+00  2.02545946E-01  2.07527016E+00
  2    2    2      Li   3   --   2.11985539E+01  2.07494364E+00  2.54509544E-02  2.07526841E+00
  3    3    3      Li   3   --   2.13515574E+01  2.07425625E+00  8.98119695E-01  2.07454383E+00
  4    4    4      Li   3   --   2.08330480E+01  2.07696824E+00 -2.80674181E-01  2.07748258E+00
  5    5    5      Li   3   --   2.08953753E+01  2.07658864E+00 -1.81686531E-02  2.07707088E+00
  6    6    6      Li   3   --   2.06722153E+01  2.07750220E+00  1.79693068E-01  2.07768143E+00
  7    7    7      F    9   --   9.68147890E+01  9.81922544E+00  3.72495847E-02  7.86373568E+00
  8    8    8      F    9   --   9.67585861E+01  9.85251254E+00 -3.54807565E+00  7.86321086E+00
  9    9    9      F    9   --   9.63753305E+01  9.84483682E+00  9.74283157E-02  7.86149566E+00
  10   10   10     F    9   --   9.57925724E+01  9.83766656E+00  2.80048022E+00  7.86171800E+00
  11   11   11     F    9   --   9.73204527E+01  9.83139720E+00 -3.55114222E+00  7.86327575E+00
  12   12   12     F    9   --   9.74833761E+01  9.84343031E+00  7.70222390E-01  7.86395374E+00
  13   13   13     F    9   --   9.33343666E+01  9.86195235E+00 -1.60893477E-01  7.86246103E+00
  14   14   14     F    9   --   9.36389099E+01  9.84043358E+00  2.07426468E-01  7.86202036E+00
  15   15   15     F    9   --   9.31776841E+01  9.87292541E+00 -5.93045110E-01  7.86007413E+00
  16   16   16     F    9   --   9.99697374E+01  9.69809303E+00 -1.15059830E+00  7.72500512E+00
  17   17   17     F    9   --   9.97206438E+01  9.69136729E+00 -4.02221496E-01  7.72532089E+00
  18   18   18     F    9   --   9.97526060E+01  9.70099544E+00  2.56491967E-01  7.72486068E+00
  19   19   19     F    9   --   9.88142882E+01  9.71593412E+00 -8.13653418E-01  7.72833215E+00
  20   20   20     F    9   --   1.00671661E+02  9.96659660E+00  1.27348567E+00  7.72833057E+00
  21   21   21     F    9   --   1.00843555E+02  9.73526799E+00 -1.47409770E+00  7.72715940E+00
  22   22   22     F    9   --   9.28570721E+01  9.85069061E+00 -6.84950715E-01  7.86203291E+00
  23   23   23     F    9   --   9.27732791E+01  9.85055019E+00 -1.38418174E+00  7.86172484E+00
  24   24   24     F    9   --   9.25451730E+01  9.82450008E+00 -4.06858764E-01  7.86035203E+00
  25   25   25     F    9   --   9.99588511E+01  9.70300315E+00 -2.73025635E-01  7.72792781E+00
  26   26   26     F    9   --   1.00268736E+02  9.69818125E+00  2.10815599E+00  7.72947601E+00
  27   27   27     F    9   --   9.97421243E+01  9.87505211E+00 -1.02339771E-01  7.72786728E+00
  28   28   28     F    9   --   9.74211987E+01  9.83576974E+00  1.88497602E+00  7.86202856E+00
  29   29   29     F    9   --   9.61584534E+01  9.84473211E+00 -2.71520733E+00  7.86270633E+00
  30   30   30     F    9   --   9.59081790E+01  9.85784921E+00  2.49986597E-01  7.86359980E+00
  31   31   31     F    9   --   9.33838327E+01  9.84088331E+00 -9.71734877E-01  7.86259553E+00
  32   32   32     F    9   --   9.27996161E+01  9.92624907E+00 -9.44539537E-01  7.86144985E+00
  33   33   33     F    9   --   9.31936724E+01  9.88454926E+00 -1.49157403E+00  7.86050490E+00
  34   34   34     F    9   --   9.98010879E+01  9.71737365E+00 -1.02572612E+01  7.72641427E+00
  35   35   35     F    9   --   9.99324118E+01  9.68358355E+00  8.78957332E-01  7.72601585E+00
  36   36   36     F    9   --   9.97315154E+01  9.71347318E+00 -5.35217268E+00  7.72567157E+00
  37   37   37     F    9   --   1.00425264E+02  9.90721415E+00 -9.24641464E-01  7.72287599E+00
  38   38   38     F    9   --   9.90773440E+01  9.77835430E+00  1.53130226E+00  7.72601722E+00
  39   39   39     F    9   --   9.88310566E+01  9.72235646E+00 -1.45995939E+01  7.72707680E+00
  40   40   40     F    9   --   9.60674762E+01  9.69000955E+00  1.20945161E+00  7.71874926E+00
  41   41   41     F    9   --   9.60585732E+01  9.74970164E+00 -2.52640058E-02  7.71970810E+00
  42   42   42     F    9   --   9.62575953E+01  9.67626553E+00  1.37104182E+00  7.71900324E+00
  43   43   43     Na   11  --   5.27142824E+01  1.00651725E+01  8.49339621E+00  6.09969556E+00
  44   44   44     Na   11  --   5.27906956E+01  1.00215049E+01 -1.26788930E+00  6.09991013E+00
  45   45   45     Na   11  --   5.27089874E+01  1.00230603E+01 -1.36816412E+00  6.09976059E+00
  46   46   46     Na   11  --   5.34344572E+01  1.01466906E+01 -1.46549652E+00  6.09779420E+00
  47   47   47     Na   11  --   5.33349865E+01  1.01160641E+01 -4.69403030E-01  6.09807623E+00
  48   48   48     Na   11  --   5.33974884E+01  1.00552310E+01 -2.88975904E+00  6.09794925E+00
  49   49   49     Si   14  --   1.58736080E+01  1.06864572E+01  4.93588975E+00  6.52522479E-01
  50   50   50     Si   14  --   1.58788048E+01  1.05533428E+01  4.92409663E+00  6.52533812E-01
  51   51   51     Si   14  --   1.58712784E+01  1.06880962E+01  2.62373277E+00  6.52407748E-01
  52   52   52     Ti   22  --   4.37510095E+01  2.27798804E+01  1.96476991E+01  9.47085783E+00
  53   53   53     Ti   22  --   4.38541445E+01  1.90021791E+01  1.74615611E+00  9.47700189E+00
  54   54   54     Ti   22  --   4.37858423E+01  1.91663821E+01  1.70959476E+00  9.46930390E+00
  55    --   --    ??   --  --   5.98832352E-02  1.17397707E-04 -4.76403345E-01  1.17431108E-04
------------------------------------------------------------------------------------------------
  Sum                            4.11732561E+03  5.18502338E+02 -2.53018717E-11  3.60000001E+02
```

critic2 took 6.7 s, reading the grids included, with 16 threads (Intel(R) Xeon(R) Processor).

Then they were found with those settings in the hybrid HSE06.

```
       N       E                     dE             d eps       ncg     rms          rms(c)
DAV:   1    -0.382261887843E+03   -0.38226E+03   -0.35090E+00  2385   0.159E+01    0.264E+00
DAV:   2    -0.382202361042E+03    0.59527E-01   -0.35578E-01  2910   0.387E+00    0.203E+00
DAV:   3    -0.382173175065E+03    0.29186E-01   -0.75822E-02  2805   0.199E+00    0.152E+00
DAV:   4    -0.382172559219E+03    0.61585E-03   -0.13491E-02  2520   0.863E-01    0.118E+00
DAV:   5    -0.382170254558E+03    0.23047E-02   -0.35122E-03  1470   0.461E-01    0.878E-01
DAV:   6    -0.382169395718E+03    0.85884E-03   -0.45373E-03  1650   0.347E-01    0.643E-01
DAV:   7    -0.382169127070E+03    0.26865E-03   -0.10133E-03   885   0.256E-01    0.480E-01
DAV:   8    -0.382168983161E+03    0.14391E-03   -0.71771E-04   780   0.199E-01    0.361E-01
DAV:   9    -0.382168918348E+03    0.64813E-04   -0.46512E-04   780   0.228E-01    0.273E-01
DAV:  10    -0.382168899026E+03    0.19322E-04   -0.44275E-04   780   0.182E-01    0.206E-01
DAV:  11    -0.382168902670E+03   -0.36445E-05   -0.35727E-04   780   0.191E-01    0.157E-01
DAV:  12    -0.382168917195E+03   -0.14525E-04   -0.32157E-04   780   0.160E-01    0.120E-01
DAV:  13    -0.382168935346E+03   -0.18151E-04   -0.26265E-04   780   0.162E-01    0.920E-02
DAV:  14    -0.382168953639E+03   -0.18292E-04   -0.22410E-04   780   0.133E-01
   1 F= -.38216895E+03 E0= -.38216895E+03  d E =-.108578E-14
```

```
* Integrated atomic properties
# Integrable properties 1 to 4
# Id   cp   ncp   Name  Z   mult     Volume            Pop             Lap          electrons
  1    1    1      Li   3   --   2.14159798E+01  2.07653412E+00  1.61077035E-01  2.07679644E+00
  2    2    2      Li   3   --   2.13539116E+01  2.07646548E+00  3.09913373E-02  2.07671311E+00
  3    3    3      Li   3   --   2.15156599E+01  2.07592443E+00  9.46529684E-01  2.07613110E+00
  4    4    4      Li   3   --   2.09483601E+01  2.07802034E+00 -3.13074764E-01  2.07851592E+00
  5    5    5      Li   3   --   2.10158626E+01  2.07772349E+00  2.70072261E-02  2.07818089E+00
  6    6    6      Li   3   --   2.07793974E+01  2.07842898E+00  1.00388647E-01  2.07859401E+00
  7    7    7      F    9   --   9.67225357E+01  9.81691088E+00  7.16406461E-02  7.86132489E+00
  8    8    8      F    9   --   9.66500408E+01  9.85020663E+00 -3.53208292E+00  7.86081465E+00
  9    9    9      F    9   --   9.62703893E+01  9.84249060E+00  8.34685636E-02  7.85906107E+00
  10   10   10     F    9   --   9.57179011E+01  9.83526395E+00  2.76598900E+00  7.85926760E+00
  11   11   11     F    9   --   9.72354841E+01  9.82905499E+00 -3.53508922E+00  7.86083290E+00
  12   12   12     F    9   --   9.73967610E+01  9.84108817E+00  8.20878385E-01  7.86153002E+00
  13   13   13     F    9   --   9.32586441E+01  9.85925150E+00 -1.49431254E-01  7.85969068E+00
  14   14   14     F    9   --   9.35235694E+01  9.83795872E+00  2.03708776E-01  7.85951926E+00
  15   15   15     F    9   --   9.30917636E+01  9.87012747E+00 -6.17961036E-01  7.85720916E+00
  16   16   16     F    9   --   1.00058063E+02  9.71186531E+00 -1.40546064E+00  7.73877140E+00
  17   17   17     F    9   --   9.98162393E+01  9.70505974E+00 -4.05579988E-01  7.73902688E+00
  18   18   18     F    9   --   9.98540343E+01  9.71476982E+00  1.66694957E-01  7.73864403E+00
  19   19   19     F    9   --   9.89128658E+01  9.72938382E+00 -7.79548032E-01  7.74180006E+00
  20   20   20     F    9   --   1.00768988E+02  9.97997527E+00  1.36529647E+00  7.74181040E+00
  21   21   21     F    9   --   1.00934514E+02  9.74894599E+00 -1.16844457E+00  7.74086057E+00
  22   22   22     F    9   --   9.27506569E+01  9.84802171E+00 -6.77576925E-01  7.85928916E+00
  23   23   23     F    9   --   9.26730810E+01  9.84793556E+00 -1.48353262E+00  7.85902684E+00
  24   24   24     F    9   --   9.24474377E+01  9.82182260E+00 -3.76212524E-01  7.85758928E+00
  25   25   25     F    9   --   1.00073638E+02  9.71668779E+00 -3.19829137E-01  7.74181521E+00
  26   26   26     F    9   --   1.00364943E+02  9.71180600E+00  2.07571912E+00  7.74330458E+00
  27   27   27     F    9   --   9.98450499E+01  9.88858532E+00 -1.11195495E-01  7.74166222E+00
  28   28   28     F    9   --   9.73394933E+01  9.83343899E+00  1.80055385E+00  7.85960400E+00
  29   29   29     F    9   --   9.60715335E+01  9.84240506E+00 -2.74054756E+00  7.86033804E+00
  30   30   30     F    9   --   9.58359049E+01  9.85546529E+00  2.37414726E-01  7.86116418E+00
  31   31   31     F    9   --   9.32804380E+01  9.83839646E+00 -9.71186964E-01  7.86006992E+00
  32   32   32     F    9   --   9.27134184E+01  9.92352991E+00 -8.87780243E-01  7.85866591E+00
  33   33   33     F    9   --   9.30857531E+01  9.88205690E+00 -1.43640281E+00  7.85799349E+00
  34   34   34     F    9   --   9.98662822E+01  9.73122495E+00 -1.09973218E+01  7.74030616E+00
  35   35   35     F    9   --   9.99985448E+01  9.69747234E+00  8.58042750E-01  7.73991873E+00
  36   36   36     F    9   --   9.98010906E+01  9.72730239E+00 -5.24022223E+00  7.73953498E+00
  37   37   37     F    9   --   1.00533415E+02  9.92105062E+00 -9.72519702E-01  7.73682100E+00
  38   38   38     F    9   --   9.91716980E+01  9.79204926E+00  1.54971909E+00  7.73977450E+00
  39   39   39     F    9   --   9.89197502E+01  9.73588575E+00 -1.39302266E+01  7.74064533E+00
  40   40   40     F    9   --   9.61802188E+01  9.70374110E+00  1.21831685E+00  7.73268020E+00
  41   41   41     F    9   --   9.61664067E+01  9.76329328E+00  4.08299743E-01  7.73352229E+00
  42   42   42     F    9   --   9.63717847E+01  9.68997529E+00  1.37461299E+00  7.73291081E+00
  43   43   43     Na   11  --   5.28008576E+01  1.00642831E+01  8.47551471E+00  6.09887524E+00
  44   44   44     Na   11  --   5.28772960E+01  1.00205965E+01 -1.28397851E+00  6.09907426E+00
  45   45   45     Na   11  --   5.27937554E+01  1.00221709E+01 -1.36058912E+00  6.09893851E+00
  46   46   46     Na   11  --   5.35298043E+01  1.01458382E+01 -1.44875559E+00  6.09700877E+00
  47   47   47     Na   11  --   5.34340000E+01  1.01152255E+01 -5.01295261E-01  6.09730288E+00
  48   48   48     Na   11  --   5.34949147E+01  1.00543863E+01 -2.86906558E+00  6.09717303E+00
  49   49   49     Si   14  --   1.60028255E+01  1.07020497E+01  4.87165663E+00  6.67598324E-01
  50   50   50     Si   14  --   1.60080953E+01  1.05689389E+01  4.95050736E+00  6.67608309E-01
  51   51   51     Si   14  --   1.60005144E+01  1.07037032E+01  2.60949158E+00  6.67505557E-01
  52   52   52     Ti   22  --   4.31530389E+01  2.26964594E+01  1.96207394E+01  9.38738766E+00
  53   53   53     Ti   22  --   4.32522300E+01  1.89189050E+01  1.51799140E+00  9.39389878E+00
  54   54   54     Ti   22  --   4.31874974E+01  1.90825079E+01  1.67008155E+00  9.38578837E+00
  55    --   --    ??   --  --   5.92758007E-02  1.08544314E-04 -4.67421330E-01  1.08963324E-04
------------------------------------------------------------------------------------------------
  Sum                            4.11732561E+03  5.18502769E+02 -3.65241726E-11  3.60000001E+02
```

The error bar is the root of the sum of the squares of the two changes in each element's mean. It covers the settings and the choice between these two functionals, and not the choice of how to divide space.

| Element | First run (e) | Lighter settings (e) | HSE06 (e) | ± |
| --- | --- | --- | --- | --- |
| Na | +0.902 | +0.901 | +0.902 | 0.001 |
| Li | +0.925 | +0.924 | +0.923 | 0.002 |
| Ti | +2.531 | +2.528 | +2.611 | 0.083 |
| Si | +3.347 | +3.348 | +3.332 | 0.015 |
| F | -0.794 | -0.794 | -0.799 | 0.006 |

Hirshfeld's rule divides space otherwise. It shares the density at each point among the atoms in proportion to their free, neutral densities, and usually gives smaller charges. Here it was applied to the smooth valence density of the first run.

```
* Integrated atomic properties
# Integrable properties 1 to 4
# Id   cp   ncp   Name  Z   mult     Volume            Pop             Lap          electrons
  1    1    1      Li   3   --   8.16262795E+01  2.80845122E+00  3.17032553E+00  2.79256603E+00
  2    2    2      Li   3   --   8.14145637E+01  2.80838718E+00  3.17145270E+00  2.79280076E+00
  3    3    3      Li   3   --   8.17481654E+01  2.80747909E+00  3.17010179E+00  2.79186908E+00
  4    4    4      Li   3   --   7.93583955E+01  2.81322577E+00  3.15050734E+00  2.79880657E+00
  5    5    5      Li   3   --   7.94878156E+01  2.81270752E+00  3.15053822E+00  2.79873556E+00
  6    6    6      Li   3   --   7.92281663E+01  2.81592412E+00  3.15030303E+00  2.79970942E+00
  7    7    7      F    9   --   6.11585699E+01  9.15076422E+00 -2.58688092E+00  7.15174743E+00
  8    8    8      F    9   --   6.11667806E+01  9.15234406E+00 -2.58841246E+00  7.15117964E+00
  9    9    9      F    9   --   6.11124960E+01  9.15229670E+00 -2.58964390E+00  7.15114784E+00
  10   10   10     F    9   --   6.09061703E+01  9.16659776E+00 -2.58347729E+00  7.15230141E+00
  11   11   11     F    9   --   6.12635265E+01  9.16226372E+00 -2.58538096E+00  7.15226864E+00
  12   12   12     F    9   --   6.13482449E+01  9.17591131E+00 -2.59016888E+00  7.15082422E+00
  13   13   13     F    9   --   6.01084122E+01  9.19591902E+00 -2.56150201E+00  7.15541131E+00
  14   14   14     F    9   --   6.00421022E+01  9.19529897E+00 -2.57759097E+00  7.15283681E+00
  15   15   15     F    9   --   6.01457465E+01  9.15493731E+00 -2.55435293E+00  7.15590824E+00
  16   16   16     F    9   --   6.38934801E+01  9.18007117E+00 -2.16526473E+00  7.19856195E+00
  17   17   17     F    9   --   6.37368796E+01  9.20165334E+00 -2.16627072E+00  7.19718675E+00
  18   18   18     F    9   --   6.37675197E+01  9.17272062E+00 -2.17076495E+00  7.19729783E+00
  19   19   19     F    9   --   6.33870219E+01  9.21845534E+00 -2.16815977E+00  7.20157216E+00
  20   20   20     F    9   --   6.38670952E+01  9.19394997E+00 -2.16579615E+00  7.19974540E+00
  21   21   21     F    9   --   6.40522976E+01  9.17753959E+00 -2.16958170E+00  7.19885633E+00
  22   22   22     F    9   --   5.99976521E+01  9.16045163E+00 -2.56107317E+00  7.15621036E+00
  23   23   23     F    9   --   5.99958543E+01  9.16563391E+00 -2.56039823E+00  7.15577867E+00
  24   24   24     F    9   --   5.99568754E+01  9.20790596E+00 -2.56221329E+00  7.15579848E+00
  25   25   25     F    9   --   6.34660041E+01  9.18378143E+00 -2.17665990E+00  7.19693710E+00
  26   26   26     F    9   --   6.34790088E+01  9.17724664E+00 -2.17812649E+00  7.19749746E+00
  27   27   27     F    9   --   6.34766006E+01  9.20484682E+00 -2.17822340E+00  7.19790657E+00
  28   28   28     F    9   --   6.13600404E+01  9.15009384E+00 -2.58729527E+00  7.15144347E+00
  29   29   29     F    9   --   6.10014725E+01  9.16182297E+00 -2.58671474E+00  7.15140042E+00
  30   30   30     F    9   --   6.08758869E+01  9.14217509E+00 -2.57899087E+00  7.15313545E+00
  31   31   31     F    9   --   5.99640203E+01  9.15650392E+00 -2.57220139E+00  7.15352858E+00
  32   32   32     F    9   --   6.00105075E+01  9.16275573E+00 -2.55565335E+00  7.15650738E+00
  33   33   33     F    9   --   5.99886684E+01  9.21218207E+00 -2.57813166E+00  7.15314160E+00
  34   34   34     F    9   --   6.34265655E+01  9.16767106E+00 -2.18502504E+00  7.19492853E+00
  35   35   35     F    9   --   6.35592484E+01  9.19670755E+00 -2.18127386E+00  7.19649373E+00
  36   36   36     F    9   --   6.34908048E+01  9.18022731E+00 -2.17635903E+00  7.19630265E+00
  37   37   37     F    9   --   6.40288835E+01  9.19590710E+00 -2.16652279E+00  7.19650809E+00
  38   38   38     F    9   --   6.34902412E+01  9.23812234E+00 -2.16870633E+00  7.19868602E+00
  39   39   39     F    9   --   6.33040809E+01  9.21154784E+00 -2.16139943E+00  7.19946814E+00
  40   40   40     F    9   --   6.23731620E+01  9.19029112E+00 -2.12595199E+00  7.20010102E+00
  41   41   41     F    9   --   6.23677013E+01  9.18984605E+00 -2.12445127E+00  7.20105946E+00
  42   42   42     F    9   --   6.24723574E+01  9.17873746E+00 -2.12606227E+00  7.20053674E+00
  43   43   43     Na   11  --   1.10469853E+02  1.07101523E+01  2.59207979E+00  6.73275188E+00
  44   44   44     Na   11  --   1.10919527E+02  1.06669885E+01  2.58803983E+00  6.73199555E+00
  45   45   45     Na   11  --   1.10713093E+02  1.06579256E+01  2.58995212E+00  6.73279810E+00
  46   46   46     Na   11  --   1.11358152E+02  1.07220439E+01  2.58408791E+00  6.72940651E+00
  47   47   47     Na   11  --   1.11031736E+02  1.07893362E+01  2.58769370E+00  6.73027158E+00
  48   48   48     Na   11  --   1.11199794E+02  1.07012141E+01  2.58725733E+00  6.72950656E+00
  49   49   49     Si   14  --   1.02862392E+02  1.33668243E+01  9.56118884E+00  3.55337518E+00
  50   50   50     Si   14  --   1.02607707E+02  1.34632406E+01  9.56002114E+00  3.55344894E+00
  51   51   51     Si   14  --   1.02629825E+02  1.34192644E+01  9.56581967E+00  3.55372763E+00
  52   52   52     Ti   22  --   1.43069172E+02  2.28699471E+01  7.34941365E+00  1.12799001E+01
  53   53   53     Ti   22  --   1.42697641E+02  2.15066647E+01  7.37838648E+00  1.12877619E+01
  54   54   54     Ti   22  --   1.42861351E+02  2.10281287E+01  7.40751305E+00  1.12803521E+01
------------------------------------------------------------------------------------------------
  Sum                            4.11732561E+03  5.17253086E+02  2.62944333E-10  3.59999999E+02
```

critic2 took 39.9 s, reading the grids included, with 16 threads (Intel(R) Xeon(R) Processor).

| Element | Valence | Mean N | Hirshfeld charge (e) | Bader charge (e) |
| --- | --- | --- | --- | --- |
| Na | 7 | 6.731 | +0.269 | +0.902 |
| Li | 3 | 2.796 | +0.204 | +0.925 |
| Ti | 12 | 11.283 | +0.717 | +2.531 |
| Si | 4 | 3.553 | +0.447 | +3.347 |
| F | 7 | 7.176 | -0.176 | -0.794 |

The nominal charges are oxidation states that were assumed with the composition, and not calculated, so they need not be this structure's. Against them the mean Bader charges are Na +0.90 for +1 (90%), Li +0.93 for +1 (93%), Ti +2.53 for +4 (63%), Si +3.35 for +4 (84%) and F -0.79 for -1 (79%).

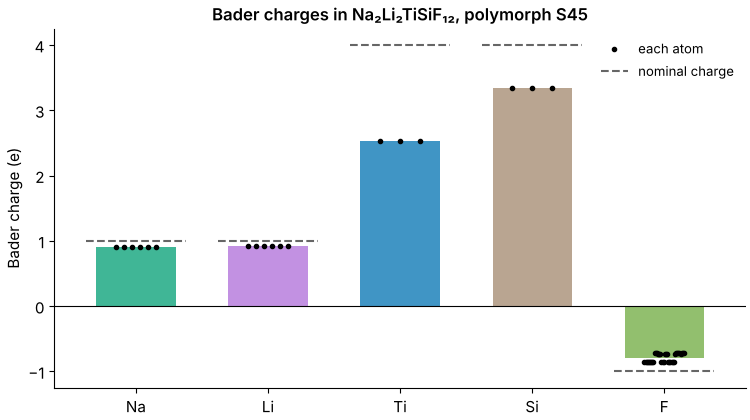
The Bader charge of each atom (dots) and each element's mean (bars), with the assumed nominal charges (dashed).

Neighbours are pairs with no third atom in the sphere that they span, and within 1.2 times either atom's nearest distance, with each distance scaled by the two covalent radii. A contact with under a fifth of the density of the densest one between the same elements is left out, as is one whose line dips twice. Along each pair's straight line the density of all electrons was interpolated, and its least value found. That lies close to the bond critical point of an unbent bond. It is low where closed shells touch, and higher where electrons are shared. Its place divides the distance into two radii.

| Pair | Distance (Å) | In the cell | Least density (e/Å³) | First radius (Å) | Second radius (Å) |
| --- | --- | --- | --- | --- | --- |
| Ti2–F34 | 1.859 | 1 | 0.827 | 0.95 | 0.91 |
| Ti2–F36 | 1.860 | 1 | 0.824 | 0.95 | 0.91 |
| Ti2–F35 | 1.861 | 1 | 0.823 | 0.95 | 0.91 |
| Ti1–F31 | 1.868 | 1 | 0.805 | 0.95 | 0.92 |
| Ti1–F11 | 1.870 | 1 | 0.802 | 0.95 | 0.92 |
| Ti3–F32 | 1.870 | 1 | 0.801 | 0.95 | 0.92 |
| Ti3–F12 | 1.870 | 1 | 0.802 | 0.95 | 0.92 |
| Ti1–F30 | 1.871 | 1 | 0.800 | 0.95 | 0.92 |
| Ti1–F28 | 1.871 | 1 | 0.801 | 0.95 | 0.92 |
| Ti1–F33 | 1.871 | 1 | 0.798 | 0.95 | 0.92 |
| Ti3–F29 | 1.871 | 1 | 0.800 | 0.95 | 0.92 |
| Ti3–F10 | 1.871 | 1 | 0.800 | 0.95 | 0.92 |
| Ti2–F19 | 1.873 | 1 | 0.798 | 0.96 | 0.92 |
| Ti3–F15 | 1.873 | 1 | 0.795 | 0.96 | 0.92 |
| Ti1–F14 | 1.874 | 1 | 0.792 | 0.96 | 0.92 |
| Ti2–F20 | 1.874 | 1 | 0.796 | 0.96 | 0.92 |
| Ti2–F21 | 1.874 | 1 | 0.795 | 0.96 | 0.92 |
| Ti3–F13 | 1.875 | 1 | 0.789 | 0.96 | 0.92 |
| Si1–F9 | 1.690 | 1 | 0.797 | 0.69 | 1.00 |
| Si1–F7 | 1.691 | 1 | 0.796 | 0.69 | 1.00 |
| Si1–F8 | 1.691 | 1 | 0.796 | 0.69 | 1.00 |
| Si2–F18 | 1.691 | 1 | 0.796 | 0.69 | 1.00 |
| Si3–F26 | 1.691 | 1 | 0.795 | 0.69 | 1.00 |
| Si3–F25 | 1.691 | 1 | 0.796 | 0.69 | 1.00 |
| Si2–F16 | 1.692 | 1 | 0.792 | 0.69 | 1.00 |
| Si2–F17 | 1.692 | 1 | 0.795 | 0.69 | 1.00 |
| Si3–F27 | 1.692 | 1 | 0.795 | 0.69 | 1.00 |
| Si3–F23 | 1.698 | 1 | 0.784 | 0.70 | 1.00 |
| Si1–F6 | 1.699 | 1 | 0.782 | 0.70 | 1.00 |
| Si1–F4 | 1.699 | 1 | 0.780 | 0.70 | 1.00 |
| Si2–F2 | 1.699 | 1 | 0.782 | 0.70 | 1.00 |
| Si2–F3 | 1.699 | 1 | 0.781 | 0.70 | 1.00 |
| Si3–F22 | 1.699 | 1 | 0.781 | 0.70 | 1.00 |
| Si1–F5 | 1.700 | 1 | 0.778 | 0.70 | 1.00 |
| Si2–F1 | 1.700 | 1 | 0.779 | 0.70 | 1.00 |
| Si3–F24 | 1.700 | 1 | 0.778 | 0.70 | 1.00 |
| Na1–F35 | 2.168 | 1 | 0.173 | 1.00 | 1.17 |
| Na3–F34 | 2.168 | 1 | 0.173 | 1.00 | 1.17 |
| Na1–F26 | 2.170 | 1 | 0.171 | 1.00 | 1.17 |
| Na2–F9 | 2.172 | 1 | 0.170 | 1.00 | 1.17 |
| Na3–F7 | 2.173 | 1 | 0.169 | 1.02 | 1.15 |
| Na2–F36 | 2.174 | 1 | 0.171 | 1.00 | 1.17 |
| Na5–F18 | 2.184 | 1 | 0.164 | 1.00 | 1.18 |
| Na4–F17 | 2.188 | 1 | 0.162 | 1.01 | 1.18 |
| Na6–F16 | 2.188 | 1 | 0.162 | 1.01 | 1.18 |
| Na6–F25 | 2.191 | 1 | 0.161 | 1.01 | 1.18 |
| Na5–F27 | 2.193 | 1 | 0.160 | 1.01 | 1.18 |
| Na4–F8 | 2.194 | 1 | 0.159 | 1.01 | 1.18 |
| Na4–F24 | 2.229 | 1 | 0.146 | 1.03 | 1.20 |
| Na6–F4 | 2.231 | 1 | 0.145 | 1.03 | 1.20 |
| Na5–F5 | 2.237 | 1 | 0.143 | 1.03 | 1.21 |
| Na2–F23 | 2.248 | 1 | 0.138 | 1.03 | 1.21 |
| Na4–F21 | 2.248 | 1 | 0.140 | 1.03 | 1.21 |
| Na6–F20 | 2.249 | 1 | 0.139 | 1.03 | 1.21 |
| Na2–F1 | 2.250 | 1 | 0.138 | 1.04 | 1.22 |
| Na3–F22 | 2.251 | 1 | 0.137 | 1.04 | 1.22 |
| Na5–F19 | 2.253 | 1 | 0.137 | 1.04 | 1.22 |
| Na3–F2 | 2.254 | 1 | 0.136 | 1.04 | 1.22 |
| Na1–F6 | 2.256 | 1 | 0.135 | 1.04 | 1.22 |
| Na1–F3 | 2.256 | 1 | 0.136 | 1.04 | 1.22 |
| Na3–F13 | 2.282 | 1 | 0.130 | 1.05 | 1.23 |
| Na1–F33 | 2.287 | 1 | 0.128 | 1.05 | 1.23 |
| Na2–F14 | 2.293 | 1 | 0.126 | 1.05 | 1.24 |
| Na5–F32 | 2.321 | 1 | 0.116 | 1.07 | 1.25 |
| Na1–F30 | 2.326 | 1 | 0.115 | 1.07 | 1.26 |
| Na2–F28 | 2.326 | 1 | 0.115 | 1.07 | 1.26 |
| Na6–F11 | 2.327 | 1 | 0.114 | 1.07 | 1.26 |
| Na4–F15 | 2.333 | 1 | 0.113 | 1.07 | 1.26 |
| Na3–F29 | 2.334 | 1 | 0.112 | 1.07 | 1.26 |
| Na4–F12 | 2.337 | 1 | 0.111 | 1.08 | 1.26 |
| Na5–F10 | 2.337 | 1 | 0.111 | 1.08 | 1.26 |
| Na6–F31 | 2.341 | 1 | 0.110 | 1.08 | 1.26 |
| Li4–F13 | 1.961 | 1 | 0.146 | 0.76 | 1.20 |
| Li6–F33 | 1.961 | 1 | 0.146 | 0.76 | 1.20 |
| Li5–F32 | 1.967 | 1 | 0.144 | 0.77 | 1.20 |
| Li1–F10 | 1.986 | 1 | 0.136 | 0.77 | 1.21 |
| Li2–F12 | 1.987 | 1 | 0.135 | 0.77 | 1.21 |
| Li2–F14 | 1.989 | 1 | 0.134 | 0.78 | 1.21 |
| Li3–F11 | 1.991 | 1 | 0.134 | 0.78 | 1.21 |
| Li6–F29 | 1.992 | 1 | 0.133 | 0.78 | 1.22 |
| Li3–F15 | 1.993 | 1 | 0.133 | 0.76 | 1.24 |
| Li1–F31 | 1.996 | 1 | 0.132 | 0.78 | 1.22 |
| Li5–F30 | 1.997 | 1 | 0.132 | 0.76 | 1.24 |
| Li4–F28 | 2.002 | 1 | 0.130 | 0.76 | 1.24 |
| Li4–F35 | 2.043 | 1 | 0.118 | 0.78 | 1.27 |
| Li6–F36 | 2.044 | 1 | 0.118 | 0.78 | 1.27 |
| Li6–F24 | 2.045 | 1 | 0.119 | 0.78 | 1.27 |
| Li5–F21 | 2.053 | 1 | 0.115 | 0.78 | 1.27 |
| Li6–F20 | 2.054 | 1 | 0.115 | 0.78 | 1.27 |
| Li5–F34 | 2.055 | 1 | 0.114 | 0.78 | 1.27 |
| Li4–F19 | 2.059 | 1 | 0.113 | 0.78 | 1.28 |
| Li4–F4 | 2.060 | 1 | 0.114 | 0.78 | 1.28 |
| Li2–F16 | 2.070 | 1 | 0.111 | 0.79 | 1.28 |
| Li5–F23 | 2.071 | 1 | 0.110 | 0.79 | 1.28 |
| Li1–F26 | 2.073 | 1 | 0.110 | 0.79 | 1.29 |
| Li3–F9 | 2.076 | 1 | 0.108 | 0.79 | 1.29 |
| Li1–F1 | 2.080 | 1 | 0.107 | 0.79 | 1.29 |
| Li1–F17 | 2.081 | 1 | 0.107 | 0.79 | 1.29 |
| Li2–F5 | 2.082 | 1 | 0.106 | 0.79 | 1.29 |
| Li2–F3 | 2.083 | 1 | 0.106 | 0.79 | 1.29 |
| Li5–F25 | 2.088 | 1 | 0.105 | 0.79 | 1.29 |
| Li3–F2 | 2.089 | 1 | 0.104 | 0.79 | 1.30 |
| Li3–F18 | 2.089 | 1 | 0.105 | 0.79 | 1.30 |
| Li2–F7 | 2.092 | 1 | 0.104 | 0.79 | 1.30 |
| Li1–F22 | 2.094 | 1 | 0.103 | 0.80 | 1.30 |
| Li4–F8 | 2.096 | 1 | 0.103 | 0.80 | 1.30 |
| Li3–F6 | 2.098 | 1 | 0.102 | 0.80 | 1.30 |
| Li6–F27 | 2.104 | 1 | 0.101 | 0.80 | 1.30 |

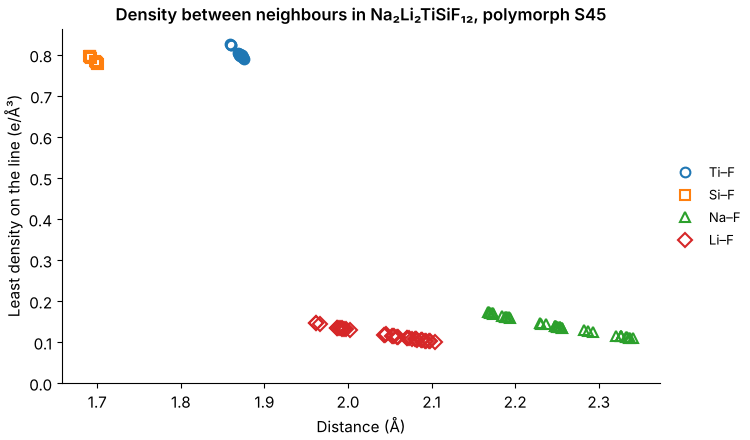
The least electron density on the straight line between each pair of neighbours, against their distance.

This is the density in e/Å³ along the densest contact of each pair of elements, against the share of the way from the first atom to the second.

| Share | Ti–F, 1.86 Å | Si–F, 1.69 Å | Na–F, 2.17 Å | Li–F, 1.96 Å |
| --- | --- | --- | --- | --- |
| 0.15 | 15.9 | 31.7 | 13.4 | 4 |
| 0.20 | 10.1 | 12.4 | 5.92 | 1.53 |
| 0.25 | 7.26 | 4.68 | 2.53 | 0.622 |
| 0.30 | 4.51 | 1.91 | 1.08 | 0.281 |
| 0.35 | 2.61 | 1.02 | 0.489 | 0.164 |
| 0.40 | 1.53 | 0.803 | 0.252 | 0.148 |
| 0.45 | 1 | 0.841 | 0.177 | 0.19 |
| 0.50 | 0.83 | 1.01 | 0.192 | 0.283 |
| 0.55 | 0.905 | 1.3 | 0.281 | 0.447 |
| 0.60 | 1.21 | 1.78 | 0.468 | 0.74 |
| 0.65 | 1.79 | 2.52 | 0.832 | 1.26 |
| 0.70 | 2.78 | 3.67 | 1.52 | 2.16 |
| 0.75 | 4.4 | 5.41 | 2.79 | 3.71 |
| 0.80 | 6.89 | 7.83 | 5.05 | 6.24 |
| 0.85 | 10.2 | 11 | 8.65 | 9.83 |

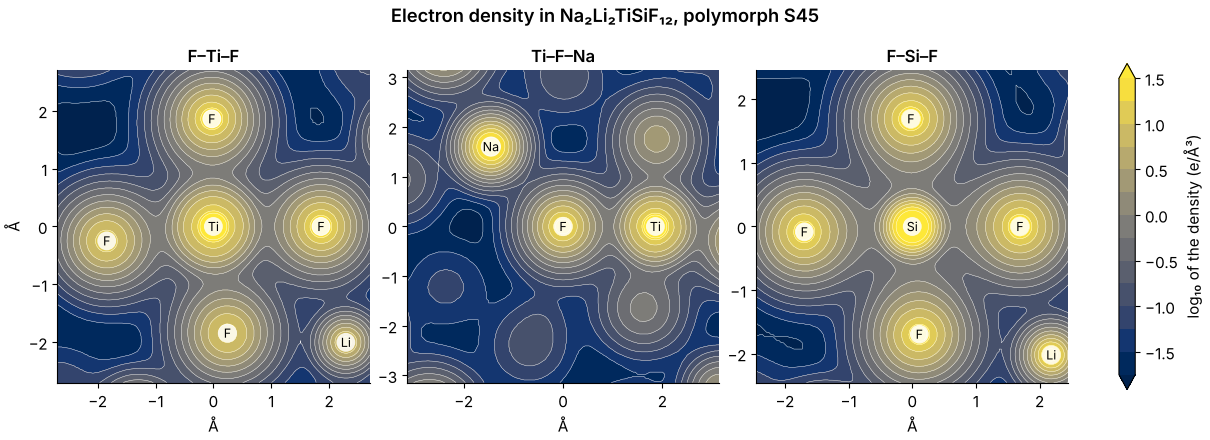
The density of all electrons in planes through F–Ti–F, Ti–F–Na and F–Si–F, with contours a quarter of a decade apart. Atoms within 0.35 Å of a plane are labelled.

The electron localisation function, ELF, is near 1 where electrons pair, 0.5 in a uniform gas, and near 0 between closed shells. It was found from the smooth valence orbitals on a grid of 54×60×60 points, so it is only qualitative near a nucleus, and means nothing inside the cores. These are its values along the same lines.

| Share | Ti–F | Si–F | Na–F | Li–F |
| --- | --- | --- | --- | --- |
| 0.25 | 0.84 | 0.20 | 0.30 | 0.67 |
| 0.30 | 0.82 | 0.37 | 0.33 | 0.17 |
| 0.35 | 0.69 | 0.55 | 0.20 | 0.02 |
| 0.40 | 0.44 | 0.69 | 0.05 | 0.02 |
| 0.45 | 0.21 | 0.76 | 0.02 | 0.13 |
| 0.50 | 0.17 | 0.79 | 0.06 | 0.42 |
| 0.55 | 0.32 | 0.82 | 0.30 | 0.67 |
| 0.60 | 0.57 | 0.84 | 0.62 | 0.78 |
| 0.65 | 0.76 | 0.83 | 0.78 | 0.83 |
| 0.70 | 0.81 | 0.82 | 0.83 | 0.85 |
| 0.75 | 0.80 | 0.77 | 0.85 | 0.84 |

| Pair | Mean ELF where the density is least |
| --- | --- |
| Ti–F | 0.18 |
| Si–F | 0.70 |
| Na–F | 0.02 |
| Li–F | 0.01 |

Only the outer shell of Si counts in this ELF, which raises it beside that element even where a bond is ionic. A high value there doesn't show covalent bonding.

Its maxima above 0.6 that lie over 0.45 Å from every nucleus mark bonding pairs, lone pairs, or the closed outer shell of an anion or a cation. One this close to a heavy atom can lie inside its core. In a void with almost no density the function is unreliable. Those over 0.5 Å beyond the nearest atom's covalent radius aren't listed. This is the highest beside each site.

| Nearest site | ELF | Fractional position | Distance (Å) | Next nearest | Its distance (Å) |
| --- | --- | --- | --- | --- | --- |
| F2 | 0.86 | 0.278 0.633 0.467 | 0.57 | Na3 | 1.72 |
| F22 | 0.86 | 0.463 0.733 0.267 | 0.54 | Na3 | 1.73 |
| F5 | 0.86 | 0.778 0.350 0.517 | 0.53 | Na5 | 1.85 |
| F23 | 0.86 | 0.796 0.850 0.517 | 0.58 | Na2 | 1.75 |
| F24 | 0.86 | 0.722 0.700 0.200 | 0.53 | Na4 | 1.77 |
| F3 | 0.86 | 0.519 0.800 0.783 | 0.56 | Na1 | 1.82 |
| F26 | 0.86 | 0.593 0.933 0.117 | 0.56 | Na1 | 1.64 |
| F16 | 0.86 | 0.407 0.383 0.550 | 0.55 | Na6 | 1.73 |
| F8 | 0.86 | 0.593 0.400 0.100 | 0.57 | Na4 | 1.77 |
| F6 | 0.86 | 0.722 0.200 0.200 | 0.53 | Na1 | 1.78 |
| F18 | 0.86 | 0.130 0.400 0.583 | 0.57 | Na5 | 1.65 |
| F1 | 0.86 | 0.167 0.733 0.717 | 0.57 | Na2 | 1.72 |
| F4 | 0.86 | 0.463 0.233 0.267 | 0.53 | Na6 | 1.72 |
| F9 | 0.86 | 0.889 0.600 0.483 | 0.57 | Na2 | 1.70 |
| F7 | 0.86 | 0.537 0.583 0.400 | 0.56 | Na3 | 1.66 |
| F25 | 0.86 | 0.537 0.083 0.400 | 0.56 | Na6 | 1.68 |
| F17 | 0.86 | 0.444 0.533 0.850 | 0.54 | Na4 | 1.76 |
| F27 | 0.86 | 0.852 0.117 0.450 | 0.58 | Na5 | 1.71 |
| F20 | 0.85 | 0.259 0.133 0.450 | 0.57 | Na6 | 1.71 |
| F36 | 0.85 | 0.111 0.883 0.567 | 0.57 | Na2 | 1.63 |
| F34 | 0.85 | 0.537 0.967 0.617 | 0.57 | Li5 | 1.52 |
| F19 | 0.85 | 0.259 0.283 0.850 | 0.54 | Li4 | 1.59 |
| F30 | 0.85 | 0.778 0.083 0.850 | 0.57 | Li5 | 1.44 |
| F33 | 0.85 | 0.926 0.917 0.150 | 0.57 | Li6 | 1.40 |
| F15 | 0.85 | 0.926 0.417 0.150 | 0.58 | Li3 | 1.43 |
| F12 | 0.85 | 0.778 0.583 0.850 | 0.55 | Li2 | 1.46 |
| F35 | 0.85 | 0.444 0.033 0.883 | 0.58 | Na1 | 1.65 |
| F32 | 0.85 | 0.907 0.267 0.733 | 0.54 | Na5 | 1.82 |
| F21 | 0.85 | 0.537 0.300 0.767 | 0.52 | Na4 | 1.92 |
| F14 | 0.85 | 0.926 0.767 0.750 | 0.56 | Na2 | 1.80 |
| F11 | 0.85 | 0.074 0.267 0.217 | 0.55 | Li3 | 1.47 |
| F28 | 0.85 | 0.074 0.083 0.850 | 0.55 | Li4 | 1.94 |
| F29 | 0.85 | 0.130 0.750 0.183 | 0.56 | Li6 | 2.03 |
| F10 | 0.85 | 0.148 0.617 0.917 | 0.55 | Li1 | 1.46 |
| F13 | 0.85 | 0.222 0.450 0.167 | 0.55 | Na3 | 2.02 |
| F31 | 0.85 | 0.241 0.950 0.167 | 0.56 | Na6 | 2.04 |
| Ti2 | 0.84 | 0.370 0.083 0.717 | 0.48 | F35 | 1.41 |
| Ti3 | 0.84 | 0.056 0.483 0.017 | 0.48 | F13 | 1.41 |
| Ti1 | 0.84 | 0.944 0.017 0.983 | 0.49 | F30 | 1.40 |
| Li6 | 0.84 | 0.907 0.800 0.117 | 1.31 | F33 | 1.42 |
| Li3 | 0.74 | 0.907 0.300 0.117 | 1.37 | F15 | 1.44 |

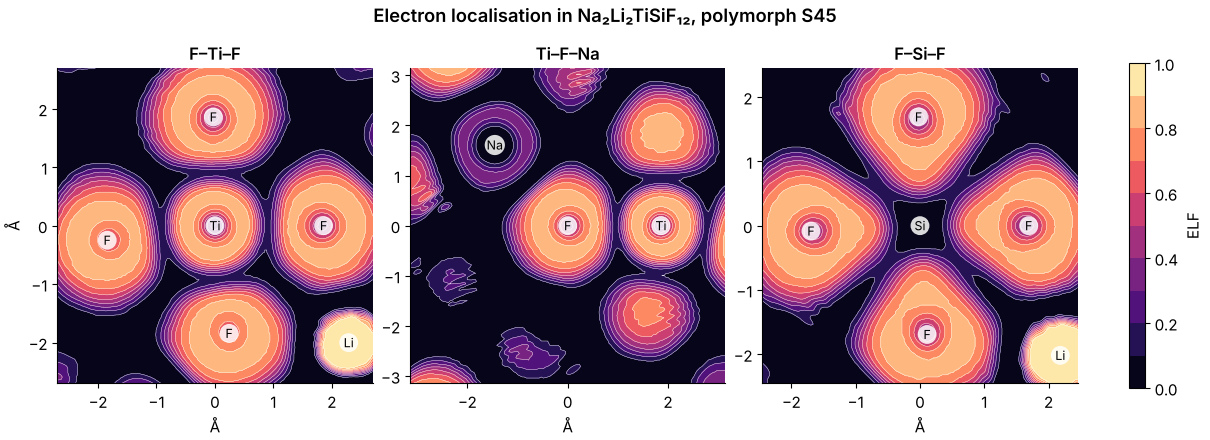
The electron localisation function of the valence electrons in planes through F–Ti–F, Ti–F–Na and F–Si–F. Atoms within 0.35 Å of a plane are labelled, and values inside their cores mean nothing. Any specks or ragged edges where the density is low are numerical noise.

VASP averages an electron's electrostatic energy in the smooth density over a small sphere round each nucleus. Between atoms of one element, a lower energy tends to bind the core electrons more tightly. It isn't a core level, which also feels exchange and correlation, and the true shape of the atom's own shells inside its sphere. So calculated core levels can split by more or less. These are VASP's values in eV, with the atoms in order of atomic number.

```
 average (electrostatic) potential at core
       1 -42.4003       2 -42.3943       3 -42.4280       4 -42.3208       5 -42.3273
       6 -42.2855       7-120.6954       8-120.6825       9-120.6872      10-120.7332
      11-120.7228      12-120.7137      13-120.6764      14-120.6830      15-120.6962
      16-120.6396      17-120.6814      18-120.6630      19-120.6560      20-120.6679
      21-120.6377      22-120.6738      23-120.6624      24-120.6648      25-120.6494
      26-120.6577      27-120.6510      28-120.6953      29-120.7033      30-120.7208
      31-120.6822      32-120.6819      33-120.6617      34-120.6750      35-120.6385
      36-120.6527      37-120.6815      38-120.6686      39-120.6985      40-120.6695
      41-120.6717      42-120.6670      43 -50.2024      44 -50.2030      45 -50.1872
      46 -50.2509      47 -50.2467      48 -50.2622      49 -91.3048      50 -91.2817
      51 -91.2917      52-109.8224      53-109.7330      54-109.8098
```

| Site | Energy at the core (eV) | Below the element's mean (eV) | Madelung potential of the Bader charges (V) | Of the nominal charges (V) |
| --- | --- | --- | --- | --- |
| Na1 | -50.202 | -0.02 | -10.68 | -12.47 |
| Na2 | -50.203 | -0.02 | -10.68 | -12.49 |
| Na3 | -50.187 | -0.04 | -10.69 | -12.50 |
| Na4 | -50.251 | +0.03 | -10.68 | -12.41 |
| Na5 | -50.247 | +0.02 | -10.67 | -12.40 |
| Na6 | -50.262 | +0.04 | -10.66 | -12.38 |
| Li1 | -42.400 | +0.04 | -11.59 | -13.45 |
| Li2 | -42.394 | +0.03 | -11.59 | -13.46 |
| Li3 | -42.428 | +0.07 | -11.56 | -13.41 |
| Li4 | -42.321 | -0.04 | -11.67 | -13.51 |
| Li5 | -42.327 | -0.03 | -11.66 | -13.50 |
| Li6 | -42.285 | -0.07 | -11.70 | -13.56 |
| Ti1 | -109.822 | +0.03 | -25.19 | -37.76 |
| Ti2 | -109.733 | -0.06 | -25.00 | -37.68 |
| Ti3 | -109.810 | +0.02 | -25.24 | -37.84 |
| Si1 | -91.305 | +0.01 | -34.91 | -41.86 |
| Si2 | -91.282 | -0.01 | -34.97 | -41.88 |
| Si3 | -91.292 | 0.00 | -34.94 | -41.88 |
| F1 | -120.695 | +0.02 | +13.05 | +14.86 |
| F2 | -120.683 | +0.01 | +13.04 | +14.84 |
| F3 | -120.687 | +0.01 | +13.02 | +14.85 |
| F4 | -120.733 | +0.06 | +13.14 | +14.92 |
| F5 | -120.723 | +0.05 | +13.13 | +14.91 |
| F6 | -120.714 | +0.04 | +13.09 | +14.89 |
| F7 | -120.676 | 0.00 | +13.23 | +14.96 |
| F8 | -120.683 | +0.01 | +13.21 | +15.02 |
| F9 | -120.696 | +0.02 | +13.24 | +15.00 |
| F10 | -120.640 | -0.04 | +9.42 | +13.75 |
| F11 | -120.681 | 0.00 | +9.47 | +13.82 |
| F12 | -120.663 | -0.01 | +9.44 | +13.77 |
| F13 | -120.656 | -0.02 | +9.54 | +13.84 |
| F14 | -120.668 | -0.01 | +9.51 | +13.84 |
| F15 | -120.638 | -0.04 | +9.44 | +13.76 |
| F16 | -120.674 | 0.00 | +13.20 | +14.98 |
| F17 | -120.662 | -0.01 | +13.19 | +14.97 |
| F18 | -120.665 | -0.01 | +13.17 | +14.98 |
| F19 | -120.649 | -0.03 | +9.50 | +13.89 |
| F20 | -120.658 | -0.02 | +9.53 | +13.91 |
| F21 | -120.651 | -0.03 | +9.51 | +13.90 |
| F22 | -120.695 | +0.02 | +13.06 | +14.86 |
| F23 | -120.703 | +0.03 | +13.12 | +14.87 |
| F24 | -120.721 | +0.04 | +13.15 | +14.90 |
| F25 | -120.682 | +0.01 | +13.21 | +15.04 |
| F26 | -120.682 | +0.01 | +13.24 | +14.98 |
| F27 | -120.662 | -0.02 | +13.15 | +14.99 |
| F28 | -120.675 | 0.00 | +9.46 | +13.88 |
| F29 | -120.638 | -0.04 | +9.41 | +13.82 |
| F30 | -120.653 | -0.02 | +9.44 | +13.86 |
| F31 | -120.681 | 0.00 | +9.44 | +13.82 |
| F32 | -120.669 | -0.01 | +9.48 | +13.82 |
| F33 | -120.698 | +0.02 | +9.56 | +13.90 |
| F34 | -120.669 | -0.01 | +9.56 | +13.98 |
| F35 | -120.672 | -0.01 | +9.59 | +13.99 |
| F36 | -120.667 | -0.01 | +9.56 | +13.97 |

The Madelung potentials are Ewald sums over point charges at the other nuclei. A higher one binds electrons more tightly, but it leaves out the atom's own charge and the shapes of its neighbours, so it need not follow small shifts. Their energy, E = ½ Σ qV, is -9.19 eV per atom with the Bader charges and -15.09 with the nominal ones.

## Thermal expansion and heat capacity of polymorph S45

The phonons here are calculated in the learned interatomic potential that was used for the structure search.

A harmonic crystal doesn't expand. A real one does because its frequencies change with strain, so that straining it can lower the phonons' free energy at the cost of some elastic energy. Two routes are taken. The first expands to first order about the static structure, which gives every direction. The second finds the least of the free energy over several volumes, which also gives the bulk modulus against temperature, but it keeps the static shape of the cell at each volume. Neither includes the change of frequency that the phonons' own amplitudes bring.

### Polymorph S45

The structure (P1, 54 atoms) was taken from DFT and relaxed again in the learned potential, since phonons need a structure at rest in the forces that are used. Its volume went from 11.299 to 11.427 Å³ per atom, a change of 1.1%, and the furthest that an atom moved within the cell was 0.052 Å. The conventional cell is then a = 8.545, b = 9.758 and c = 9.841 Å, with α = 119.7°, β = 115.7° and γ = 90.0°.

The force constants come from moving each of the 54 atoms of the primitive cell by ±0.02 Å along three axes, in a supercell of 648 atoms whose shortest repeat is 19.7 Å. On a mesh of 6×6×6 wave vectors, which avoids Γ, the frequencies reach 25.09 THz and average 9.94 THz. The lowest is 0.17 THz, so none is imaginary.

The mesh's modes are spread as follows, per atom of the crystal. Each mode is divided among the elements by their shares of its kinetic energy.

| Frequency (THz) | All | Li | F | Na | Si | Ti |
| --- | --- | --- | --- | --- | --- | --- |
| 0.00 to 0.84 | 0.0038 | 0.0001 | 0.0024 | 0.0005 | 0.0003 | 0.0005 |
| 0.84 to 1.67 | 0.0350 | 0.0010 | 0.0223 | 0.0043 | 0.0025 | 0.0048 |
| 1.67 to 2.51 | 0.1610 | 0.0029 | 0.1152 | 0.0156 | 0.0095 | 0.0178 |
| 2.51 to 3.35 | 0.2344 | 0.0023 | 0.1883 | 0.0182 | 0.0098 | 0.0158 |
| 3.35 to 4.18 | 0.1773 | 0.0026 | 0.1430 | 0.0156 | 0.0062 | 0.0099 |
| 4.18 to 5.02 | 0.0701 | 0.0017 | 0.0542 | 0.0067 | 0.0024 | 0.0051 |
| 5.02 to 5.85 | 0.1548 | 0.0066 | 0.0956 | 0.0504 | 0.0008 | 0.0014 |
| 5.85 to 6.69 | 0.2138 | 0.0141 | 0.0850 | 0.1104 | 0.0017 | 0.0026 |
| 6.69 to 7.53 | 0.1545 | 0.0390 | 0.0564 | 0.0521 | 0.0013 | 0.0057 |
| 7.53 to 8.36 | 0.2135 | 0.0691 | 0.1122 | 0.0252 | 0.0012 | 0.0057 |
| 8.36 to 9.20 | 0.2752 | 0.0569 | 0.1929 | 0.0167 | 0.0009 | 0.0079 |
| 9.20 to 10.04 | 0.1181 | 0.0416 | 0.0639 | 0.0058 | 0.0007 | 0.0062 |
| 10.04 to 10.87 | 0.1176 | 0.0463 | 0.0619 | 0.0037 | 0.0007 | 0.0051 |
| 10.87 to 11.71 | 0.0708 | 0.0253 | 0.0380 | 0.0030 | 0.0004 | 0.0042 |
| 11.71 to 12.55 | 0.1241 | 0.0039 | 0.1181 | 0.0006 | 0.0011 | 0.0004 |
| 12.55 to 13.38 | 0.0425 | 0.0009 | 0.0411 | 0.0003 | 0.0002 | 0.0001 |
| 13.38 to 14.22 | 0.0123 | 0.0001 | 0.0099 | 0.0001 | 0.0022 | 0.0000 |
| 14.22 to 15.05 | 0.1543 | 0.0029 | 0.1367 | 0.0011 | 0.0127 | 0.0009 |
| 15.05 to 15.89 | 0.1188 | 0.0036 | 0.1099 | 0.0007 | 0.0035 | 0.0011 |
| 15.89 to 16.73 | 0.1034 | 0.0026 | 0.0906 | 0.0009 | 0.0079 | 0.0015 |
| 16.73 to 17.56 | 0.0146 | 0.0005 | 0.0083 | 0.0001 | 0.0000 | 0.0057 |
| 17.56 to 18.40 | 0.0634 | 0.0025 | 0.0353 | 0.0003 | 0.0003 | 0.0251 |
| 18.40 to 19.24 | 0.0886 | 0.0023 | 0.0685 | 0.0003 | 0.0007 | 0.0168 |
| 19.24 to 20.07 | 0.0492 | 0.0015 | 0.0293 | 0.0003 | 0.0012 | 0.0170 |
| 20.07 to 20.91 | 0.0619 | 0.0004 | 0.0578 | 0.0003 | 0.0007 | 0.0027 |
| 21.75 to 22.58 | 0.0159 | 0.0001 | 0.0064 | 0.0000 | 0.0093 | 0.0001 |
| 22.58 to 23.42 | 0.0720 | 0.0010 | 0.0278 | 0.0001 | 0.0423 | 0.0008 |
| 23.42 to 24.26 | 0.0520 | 0.0010 | 0.0193 | 0.0001 | 0.0304 | 0.0012 |
| 24.26 to 25.09 | 0.0267 | 0.0005 | 0.0098 | 0.0001 | 0.0157 | 0.0007 |

#### Heat capacity and entropy

With x = hν/kT, a mode adds k·x²eˣ/(eˣ − 1)² to the heat capacity, k[x/(eˣ − 1) − ln(1 − e⁻ˣ)] to the entropy, and hν/2 + kT ln(1 − e⁻ˣ) to the free energy. These are averaged over the mesh, and given per atom. The mean square frequency is 134.77 THz², which corresponds to a Debye temperature of (h/k)·√(5⟨ν²⟩/3) = 719 K.

| T (K) | Free energy (meV) | Energy (meV) | Entropy (k) | Cv (k) | Cv (J/(g K)) |
| --- | --- | --- | --- | --- | --- |
| 0 | 61.69 | 61.69 | 0.0000 | 0.0000 | 0.0000 |
| 30 | 61.65 | 61.80 | 0.0590 | 0.1625 | 0.0669 |
| 40 | 61.57 | 61.99 | 0.1227 | 0.2883 | 0.1186 |
| 50 | 61.43 | 62.30 | 0.2011 | 0.4193 | 0.1725 |
| 75 | 60.76 | 63.56 | 0.4338 | 0.7502 | 0.3086 |
| 100 | 59.55 | 65.52 | 0.6929 | 1.0604 | 0.4362 |
| 125 | 57.77 | 68.10 | 0.9596 | 1.3330 | 0.5484 |
| 150 | 55.41 | 71.23 | 1.2238 | 1.5662 | 0.6443 |
| 200 | 49.04 | 78.81 | 1.7272 | 1.9302 | 0.7941 |
| 250 | 40.59 | 87.71 | 2.1873 | 2.1880 | 0.9001 |
| 300 | 30.26 | 97.56 | 2.6033 | 2.3711 | 0.9754 |
| 350 | 18.22 | 108.07 | 2.9793 | 2.5029 | 1.0297 |
| 400 | 4.63 | 119.07 | 3.3201 | 2.5995 | 1.0694 |
| 450 | −10.35 | 130.44 | 3.6306 | 2.6717 | 1.0991 |
| 500 | −26.62 | 142.07 | 3.9151 | 2.7267 | 1.1217 |
| 600 | −62.58 | 165.92 | 4.4195 | 2.8030 | 1.1531 |
| 700 | −102.59 | 190.30 | 4.8556 | 2.8519 | 1.1733 |
| 800 | −146.12 | 215.03 | 5.2387 | 2.8849 | 1.1868 |
| 900 | −192.76 | 240.00 | 5.5799 | 2.9081 | 1.1963 |
| 1000 | −242.19 | 265.13 | 5.8872 | 2.9250 | 1.2033 |

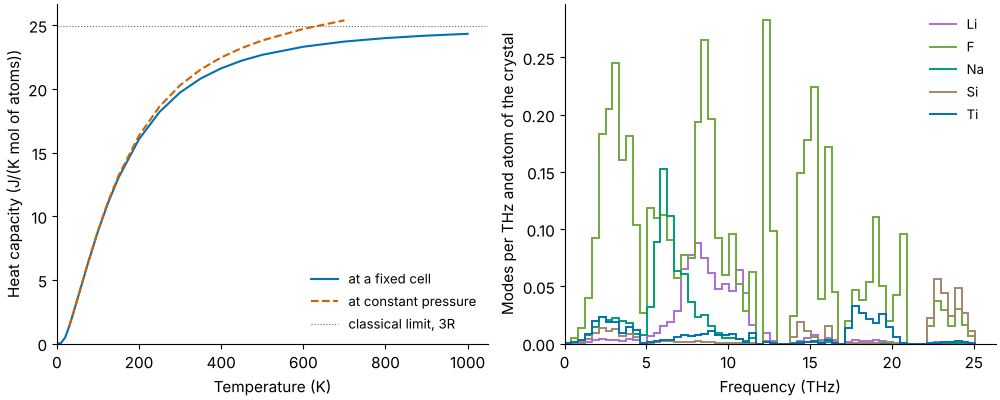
The lattice's heat capacity in S45 (left), and the density of the phonons from which it comes, divided among the elements by their shares of each mode's kinetic energy (right). The curve at constant pressure ends before the strain from warming passes 1.7% in the mean or 3% in one direction.

#### Stiffness

The cell was strained by ±0.6% in each of the six Voigt directions, with shears as engineering strains, and its atoms were relaxed each time. x, y and z are the Cartesian axes in which the conventional cell's unit vectors are a = (−1.000, 0.000, 0.000), b = (0.000, −1.000, 0.000), c = (0.434, 0.496, 0.752). Stresses are in GPa, and positive in tension.

| Strain | xx | yy | zz | yz | xz | xy | Energy (meV/atom) | Largest shift (Å) |
| --- | --- | --- | --- | --- | --- | --- | --- | --- |
| +xx | 0.465 | 0.184 | 0.175 | −0.045 | 0.000 | 0.003 | 0.101 | 0.010 |
| −xx | −0.484 | −0.194 | −0.182 | 0.050 | 0.000 | −0.003 | 0.102 | 0.009 |
| +yy | 0.185 | 0.352 | 0.185 | 0.000 | 0.000 | 0.000 | 0.079 | 0.008 |
| −yy | −0.192 | −0.362 | −0.193 | 0.001 | 0.000 | 0.000 | 0.081 | 0.008 |
| +zz | 0.174 | 0.184 | 0.464 | 0.048 | −0.001 | −0.003 | 0.104 | 0.009 |
| −zz | −0.180 | −0.194 | −0.483 | −0.047 | 0.000 | 0.003 | 0.106 | 0.009 |
| +yz | −0.046 | −0.001 | 0.047 | 0.140 | −0.003 | −0.001 | 0.034 | 0.009 |
| −yz | 0.047 | −0.002 | −0.050 | −0.136 | 0.002 | 0.001 | 0.033 | 0.009 |
| +xz | −0.001 | −0.001 | −0.001 | −0.003 | 0.148 | −0.048 | 0.032 | 0.006 |
| −xz | −0.001 | −0.001 | −0.001 | 0.003 | −0.148 | 0.047 | 0.035 | 0.007 |
| +xy | 0.002 | −0.001 | −0.003 | 0.002 | −0.047 | 0.139 | 0.033 | 0.009 |
| −xy | −0.003 | −0.001 | 0.003 | 0.001 | 0.047 | −0.137 | 0.033 | 0.009 |

Each column of the stiffness is the difference between two such stresses over 0.012. So C₁₁ = (0.465 − (−0.484))/0.012 = 79.1 GPa. Making the matrix symmetric and giving it the relaxed structure's symmetry changes no entry by more than 0.2 GPa.

| C (GPa) | xx | yy | zz | yz | xz | xy |
| --- | --- | --- | --- | --- | --- | --- |
| xx | 79.1 | 31.5 | 29.6 | −7.8 | 0.0 | 0.4 |
| yy | 31.5 | 59.5 | 31.5 | 0.0 | 0.0 | 0.0 |
| zz | 29.6 | 31.5 | 79.0 | 8.0 | 0.0 | −0.5 |
| yz | −7.8 | 0.0 | 8.0 | 23.0 | −0.5 | 0.0 |
| xz | 0.0 | 0.0 | 0.0 | −0.5 | 24.7 | −7.9 |
| xy | 0.4 | 0.0 | −0.5 | 0.0 | −7.9 | 23.0 |

Its least eigenvalue is 15.9 GPa, so it resists every strain. Its inverse is the compliance S, and one over the sum of S's upper left nine entries is the static bulk modulus under even pressure, 44.1 GPa.

#### Grüneisen parameters

The force constants were calculated again in each of the twelve strained cells. A mode with eigenvector e and angular frequency ω then has γᵢ = −⟨e|∂D/∂εᵢ|e⟩/(2ω²) = −∂ln ω/∂εᵢ, where D is the dynamical matrix, and its volume parameter is the mean of γ along x, y and z. The optical modes at Γ are these. Modes within 0.005 THz share their mean. No separate long-range electric term is added to the phonons, so the splitting of longitudinal from transverse optical modes is missing at Γ and rough near it.

| Mode | THz | Mostly | γ xx | γ yy | γ zz | γ volume |
| --- | --- | --- | --- | --- | --- | --- |
| 4 | 2.05 | F 61% | −0.23 | 0.22 | −0.24 | −0.08 |
| 5 | 2.12 | F 72% | 0.64 | 0.46 | 0.24 | 0.45 |
| 6 | 2.16 | F 74% | 0.89 | 0.79 | −0.04 | 0.55 |
| 7 | 2.32 | F 80% | 0.25 | 0.54 | 0.68 | 0.49 |
| 8 | 2.36 | F 82% | 0.93 | 0.73 | 0.95 | 0.87 |
| 9 | 2.39 | F 69% | 0.49 | −0.23 | −0.12 | 0.05 |
| 10 | 2.42 | F 74% | 0.76 | 0.58 | 0.99 | 0.78 |
| 11 | 2.53 | F 80% | 0.46 | −0.72 | 0.75 | 0.16 |
| 12 | 2.62 | F 79% | 2.18 | 1.37 | 1.23 | 1.59 |
| 13 | 2.63 | F 82% | 0.32 | 0.15 | 1.09 | 0.52 |
| 14 | 2.85 | F 83% | 1.76 | 1.50 | 1.29 | 1.52 |
| 15 | 2.85 | F 90% | 1.42 | 2.10 | 1.59 | 1.70 |
| 16 | 2.87 | F 88% | 0.97 | 1.52 | 1.58 | 1.35 |
| 17 | 2.90 | F 85% | 1.19 | 0.63 | 0.98 | 0.93 |
| 18 | 2.97 | F 78% | 0.99 | 0.99 | 1.61 | 1.20 |
| 19 | 3.12 | F 84% | 1.27 | 1.64 | 2.06 | 1.65 |
| 20 | 3.14 | F 79% | 1.30 | 1.57 | 2.06 | 1.64 |
| 21 | 3.18 | F 70% | 1.30 | 0.90 | 1.33 | 1.18 |
| 22 | 3.32 | F 79% | 1.48 | 1.21 | 1.16 | 1.29 |
| 23 | 3.44 | F 71% | 1.66 | 0.65 | 1.37 | 1.23 |
| 24 | 3.48 | F 71% | 1.86 | 0.66 | 1.57 | 1.36 |
| 25 | 3.54 | F 73% | 2.10 | 0.83 | 1.71 | 1.54 |
| 26 | 3.66 | F 81% | 1.85 | 1.48 | 2.04 | 1.79 |
| 27 | 3.77 | F 84% | 0.78 | 1.89 | 2.11 | 1.59 |
| 28 | 3.79 | F 86% | 2.24 | 1.72 | 1.00 | 1.65 |
| 29 | 3.79 | F 79% | 2.33 | 1.86 | 1.54 | 1.91 |
| 30 | 3.84 | F 70% | 1.59 | 1.47 | 2.08 | 1.71 |
| 31 | 3.85 | F 80% | 1.59 | 1.47 | 2.08 | 1.71 |
| 32 | 3.86 | F 75% | 2.03 | 1.59 | 1.25 | 1.62 |
| 33 | 3.95 | F 82% | 1.62 | 1.55 | 1.91 | 1.69 |
| 34 | 4.05 | F 71% | 2.09 | 1.95 | 1.98 | 2.01 |
| 35 | 4.22 | F 84% | 2.06 | 0.46 | 1.85 | 1.45 |
| 36 | 4.44 | F 79% | 1.78 | 1.86 | 2.55 | 2.06 |
| 37 | 4.87 | F 76% | 0.61 | 0.90 | 0.27 | 0.60 |
| 38 | 5.13 | F 73% | 1.19 | 0.92 | 0.89 | 1.00 |
| 39 | 5.17 | F 76% | 1.07 | 0.88 | 1.01 | 0.99 |
| 40 | 5.27 | F 79% | 0.78 | 0.80 | 1.52 | 1.03 |
| 41 | 5.33 | F 73% | 1.12 | 1.01 | 1.23 | 1.12 |
| 42 | 5.50 | F 76% | 1.13 | 1.16 | 1.09 | 1.12 |
| 43 | 5.73 | F 58% | 1.52 | 1.85 | 1.41 | 1.59 |
| 44 | 5.76 | Na 71% | 1.43 | 2.73 | 1.82 | 1.99 |
| 45 | 5.85 | Na 71% | 1.70 | 2.76 | 1.61 | 2.02 |
| 46 | 5.91 | Na 67% | 1.45 | 2.34 | 1.93 | 1.91 |
| 47 | 5.94 | Na 61% | 1.77 | 2.14 | 1.69 | 1.87 |
| 48 | 6.00 | F 48% | 1.97 | 1.99 | 1.55 | 1.84 |
| 49 | 6.04 | F 56% | 1.47 | 2.01 | 1.92 | 1.80 |
| 50 | 6.09 | Na 49% | 2.32 | 2.30 | 1.73 | 2.12 |
| 51 | 6.24 | Na 47% | 1.87 | 2.35 | 2.17 | 2.13 |
| 52 | 6.31 | Na 46% | 2.22 | 2.46 | 1.93 | 2.20 |
| 53 | 6.35 | F 50% | 2.08 | 2.01 | 1.63 | 1.91 |
| 54 | 6.44 | Na 60% | 1.73 | 2.39 | 1.82 | 1.98 |
| 55 | 6.63 | Na 49% | 1.90 | 1.79 | 1.70 | 1.80 |
| 56 | 6.65 | Na 46% | 1.68 | 1.90 | 2.14 | 1.91 |
| 57 | 6.73 | Na 51% | 1.75 | 2.17 | 2.17 | 2.03 |
| 58 | 6.76 | Na 52% | 2.10 | 2.29 | 1.39 | 1.93 |
| 59 | 6.96 | F 40% | 1.94 | 1.92 | 1.63 | 1.83 |
| 60 | 7.00 | F 40% | 2.56 | 2.51 | 2.13 | 2.40 |
| 61 | 7.03 | F 38% | 2.01 | 1.97 | 2.03 | 2.00 |
| 62 | 7.18 | F 40% | 1.49 | 1.89 | 2.23 | 1.87 |
| 63 | 7.27 | Li 35% | 2.60 | 2.49 | 3.31 | 2.80 |
| 64 | 7.36 | Li 42% | 2.54 | 1.98 | 1.74 | 2.09 |
| 65 | 7.48 | F 36% | 1.90 | 2.03 | 2.47 | 2.13 |
| 66 | 7.53 | Li 61% | 2.84 | 1.88 | 2.73 | 2.49 |
| 67 | 7.55 | Li 42% | 1.96 | 1.78 | 3.09 | 2.28 |
| 68 | 7.65 | Li 53% | 3.02 | 1.85 | 1.40 | 2.09 |
| 69 | 7.73 | Li 63% | 2.65 | 1.63 | 3.09 | 2.46 |
| 70 | 7.86 | F 40% | 2.34 | 2.09 | 2.73 | 2.38 |
| 71 | 7.93 | F 43% | 2.40 | 2.07 | 2.68 | 2.38 |
| 72 | 7.97 | Li 43% | 1.95 | 1.61 | 2.30 | 1.95 |
| 73 | 8.14 | F 73% | 1.41 | 0.88 | 1.48 | 1.26 |
| 74 | 8.17 | F 69% | 1.55 | 1.09 | 1.33 | 1.32 |
| 75 | 8.26 | F 82% | 1.12 | 0.87 | 1.04 | 1.01 |
| 76 | 8.33 | F 69% | 1.46 | 1.11 | 1.40 | 1.32 |
| 77 | 8.36 | F 82% | 1.41 | 0.96 | 1.35 | 1.24 |
| 78 | 8.40 | F 59% | 1.72 | 1.26 | 1.83 | 1.60 |
| 79 | 8.45 | F 89% | 0.85 | 0.69 | 0.85 | 0.80 |
| 80 | 8.47 | F 90% | 1.13 | 0.72 | 1.05 | 0.96 |
| 81 | 8.57 | F 76% | 0.94 | 0.89 | 0.96 | 0.93 |
| 82 | 8.63 | F 76% | 0.95 | 0.95 | 1.03 | 0.98 |
| 83 | 8.68 | F 64% | 1.50 | 1.31 | 1.57 | 1.46 |
| 84 | 8.74 | F 72% | 1.19 | 0.98 | 0.87 | 1.02 |
| 85 | 8.74 | F 68% | 1.19 | 0.98 | 0.87 | 1.02 |
| 86 | 8.80 | F 54% | 1.44 | 1.68 | 2.18 | 1.76 |
| 87 | 8.83 | F 91% | 0.50 | 0.61 | 0.55 | 0.55 |
| 88 | 8.90 | Li 51% | 2.51 | 1.75 | 1.49 | 1.92 |
| 89 | 8.98 | F 60% | 1.04 | 1.21 | 1.49 | 1.24 |
| 90 | 9.03 | F 71% | 1.03 | 0.97 | 0.91 | 0.97 |
| 91 | 9.07 | F 70% | 0.78 | 1.00 | 1.22 | 1.00 |
| 92 | 9.17 | F 76% | 1.18 | 1.20 | 1.29 | 1.22 |
| 93 | 9.20 | F 62% | 2.19 | 1.63 | 1.17 | 1.66 |
| 94 | 9.27 | Li 48% | 2.15 | 1.54 | 1.46 | 1.72 |
| 95 | 9.38 | F 48% | 1.71 | 1.03 | 1.51 | 1.42 |
| 96 | 9.59 | F 53% | 0.69 | 0.75 | 1.41 | 0.95 |
| 97 | 9.95 | F 62% | 1.38 | 1.23 | 1.53 | 1.38 |
| 98 | 10.03 | F 60% | 1.65 | 1.66 | 1.72 | 1.68 |
| 99 | 10.10 | F 48% | 1.29 | 1.69 | 2.36 | 1.78 |
| 100 | 10.23 | F 64% | 1.63 | 1.51 | 1.48 | 1.54 |
| 101 | 10.25 | F 64% | 1.31 | 1.03 | 1.32 | 1.22 |
| 102 | 10.40 | F 49% | 1.91 | 1.28 | 1.08 | 1.42 |
| 103 | 10.42 | F 56% | 1.20 | 1.59 | 2.24 | 1.68 |
| 104 | 10.55 | Li 59% | 2.15 | 1.68 | 1.76 | 1.86 |
| 105 | 10.69 | Li 56% | 2.00 | 1.68 | 1.54 | 1.74 |
| 106 | 11.15 | Li 77% | 1.39 | 1.59 | 1.51 | 1.49 |
| 107 | 11.47 | F 71% | 0.73 | 1.00 | 0.80 | 0.85 |
| 108 | 11.58 | F 69% | 0.85 | 1.00 | 0.88 | 0.91 |
| 109 | 12.19 | F 97% | 0.30 | 0.29 | 0.40 | 0.33 |
| 110 | 12.21 | F 97% | 0.33 | 0.30 | 0.41 | 0.34 |
| 111 | 12.24 | F 96% | 0.37 | 0.26 | 0.28 | 0.30 |
| 112 | 12.26 | F 96% | 0.35 | 0.30 | 0.39 | 0.35 |
| 113 | 12.37 | F 96% | 0.63 | 0.32 | 0.30 | 0.41 |
| 114 | 12.39 | F 95% | 0.39 | 0.38 | 0.54 | 0.44 |
| 115 | 12.53 | F 97% | 0.46 | 0.35 | 0.67 | 0.49 |
| 116 | 12.60 | F 96% | 0.66 | 0.38 | 0.54 | 0.53 |
| 117 | 12.85 | F 98% | 0.69 | 0.47 | 0.67 | 0.61 |
| 118 | 14.07 | F 78% | 0.33 | −0.07 | 0.33 | 0.20 |
| 119 | 14.25 | F 81% | 0.37 | 0.04 | 0.35 | 0.25 |
| 120 | 14.40 | F 93% | 0.52 | 0.33 | 0.38 | 0.41 |
| 121 | 14.42 | F 92% | 0.38 | 0.32 | 0.52 | 0.41 |
| 122 | 14.48 | F 86% | 0.35 | 0.15 | 0.37 | 0.29 |
| 123 | 14.68 | F 90% | 0.44 | 0.36 | 0.37 | 0.39 |
| 124 | 14.80 | F 91% | 0.30 | 0.35 | 0.50 | 0.38 |
| 125 | 14.85 | F 93% | 0.55 | 0.35 | 0.31 | 0.40 |
| 126 | 14.98 | F 90% | 0.46 | 0.37 | 0.39 | 0.41 |
| 127 | 15.09 | F 91% | 0.51 | 0.35 | 0.40 | 0.42 |
| 128 | 15.17 | F 92% | 0.45 | 0.33 | 0.50 | 0.43 |
| 129 | 15.24 | F 94% | 0.54 | 0.33 | 0.46 | 0.44 |
| 130 | 15.25 | F 95% | 0.57 | 0.40 | 0.44 | 0.47 |
| 131 | 15.30 | F 96% | 0.43 | 0.38 | 0.61 | 0.47 |
| 132 | 15.45 | F 89% | 0.38 | 0.39 | 0.52 | 0.43 |
| 133 | 15.83 | F 86% | 0.56 | 0.57 | 0.35 | 0.49 |
| 134 | 15.91 | F 87% | 0.40 | 0.56 | 0.53 | 0.49 |
| 135 | 16.10 | F 87% | 0.58 | 0.57 | 0.38 | 0.51 |
| 136 | 16.19 | F 88% | 0.48 | 0.54 | 0.55 | 0.52 |
| 137 | 16.26 | F 89% | 0.40 | 0.57 | 0.60 | 0.52 |
| 138 | 16.36 | F 87% | 0.50 | 0.55 | 0.48 | 0.51 |
| 139 | 17.10 | F 58% | 0.49 | 0.16 | 0.50 | 0.38 |
| 140 | 17.42 | F 54% | 0.28 | 0.20 | 0.59 | 0.35 |
| 141 | 17.98 | F 56% | 0.47 | 0.28 | 0.31 | 0.35 |
| 142 | 18.07 | F 57% | 0.38 | 0.41 | 0.40 | 0.40 |
| 143 | 18.13 | F 58% | 0.45 | 0.45 | 0.35 | 0.42 |
| 144 | 18.64 | F 74% | 0.36 | 0.24 | 0.48 | 0.36 |
| 145 | 18.87 | F 95% | 0.47 | 0.36 | 0.45 | 0.42 |
| 146 | 18.94 | F 68% | 0.38 | 0.37 | 0.47 | 0.41 |
| 147 | 19.00 | F 71% | 0.49 | 0.31 | 0.38 | 0.39 |
| 148 | 19.27 | F 91% | 0.50 | 0.28 | 0.51 | 0.43 |
| 149 | 19.47 | F 53% | 0.42 | 0.38 | 0.33 | 0.38 |
| 150 | 19.84 | F 52% | 0.42 | 0.30 | 0.40 | 0.37 |
| 151 | 20.48 | F 99% | 0.36 | 0.34 | 0.35 | 0.35 |
| 152 | 20.52 | F 98% | 0.36 | 0.35 | 0.36 | 0.36 |
| 153 | 20.54 | F 98% | 0.34 | 0.34 | 0.35 | 0.34 |
| 154 | 22.25 | Si 57% | 0.44 | 0.12 | 0.44 | 0.33 |
| 155 | 22.80 | Si 57% | 0.38 | 0.30 | 0.24 | 0.31 |
| 156 | 23.00 | Si 59% | 0.53 | 0.26 | 0.20 | 0.33 |
| 157 | 23.01 | Si 58% | 0.15 | 0.24 | 0.60 | 0.33 |
| 158 | 23.26 | Si 59% | 0.24 | 0.24 | 0.41 | 0.30 |
| 159 | 23.27 | Si 59% | 0.36 | 0.27 | 0.27 | 0.30 |
| 160 | 23.88 | Si 59% | 0.43 | 0.23 | 0.33 | 0.33 |
| 161 | 24.04 | Si 61% | 0.27 | 0.32 | 0.35 | 0.31 |
| 162 | 24.06 | Si 61% | 0.35 | 0.31 | 0.26 | 0.31 |

Over the whole mesh, with the branches numbered by frequency at each wave vector:

| Branch | Range (THz) | Mean γ | Its standard deviation | Heat capacity at 300 K (k) | Mostly |
| --- | --- | --- | --- | --- | --- |
| 1 | 0.17 to 1.68 | 0.73 | 0.98 | 0.997 | F 64% |
| 2 | 0.42 to 1.85 | 0.90 | 0.42 | 0.995 | F 64% |
| 3 | 0.65 to 1.93 | 0.76 | 0.67 | 0.994 | F 65% |
| 4 | 1.67 to 2.10 | 0.53 | 0.41 | 0.992 | F 66% |
| 5 | 1.89 to 2.17 | 0.60 | 0.40 | 0.991 | F 67% |
| 6 | 1.96 to 2.26 | 0.65 | 0.35 | 0.991 | F 68% |
| 7 | 2.06 to 2.33 | 0.75 | 0.31 | 0.990 | F 71% |
| 8 | 2.17 to 2.40 | 0.78 | 0.30 | 0.989 | F 74% |
| 9 | 2.25 to 2.45 | 0.78 | 0.27 | 0.988 | F 77% |
| 10 | 2.34 to 2.52 | 0.83 | 0.29 | 0.988 | F 78% |
| 11 | 2.37 to 2.58 | 0.92 | 0.26 | 0.987 | F 78% |
| 12 | 2.44 to 2.64 | 1.01 | 0.27 | 0.986 | F 79% |
| 13 | 2.53 to 2.73 | 1.09 | 0.24 | 0.985 | F 79% |
| 14 | 2.57 to 2.85 | 1.14 | 0.25 | 0.985 | F 78% |
| 15 | 2.67 to 2.90 | 1.19 | 0.23 | 0.984 | F 80% |
| 16 | 2.71 to 2.96 | 1.28 | 0.25 | 0.983 | F 80% |
| 17 | 2.77 to 3.01 | 1.31 | 0.21 | 0.982 | F 81% |
| 18 | 2.83 to 3.07 | 1.27 | 0.23 | 0.981 | F 80% |
| 19 | 2.94 to 3.12 | 1.34 | 0.20 | 0.981 | F 82% |
| 20 | 3.01 to 3.20 | 1.40 | 0.20 | 0.980 | F 82% |
| 21 | 3.09 to 3.26 | 1.42 | 0.19 | 0.979 | F 82% |
| 22 | 3.14 to 3.31 | 1.45 | 0.18 | 0.978 | F 81% |
| 23 | 3.18 to 3.37 | 1.44 | 0.18 | 0.977 | F 80% |
| 24 | 3.23 to 3.46 | 1.45 | 0.20 | 0.976 | F 78% |
| 25 | 3.32 to 3.58 | 1.56 | 0.19 | 0.975 | F 78% |
| 26 | 3.46 to 3.66 | 1.60 | 0.18 | 0.973 | F 80% |
| 27 | 3.56 to 3.74 | 1.65 | 0.13 | 0.972 | F 84% |
| 28 | 3.63 to 3.82 | 1.74 | 0.11 | 0.971 | F 85% |
| 29 | 3.76 to 3.88 | 1.77 | 0.17 | 0.970 | F 84% |
| 30 | 3.82 to 3.94 | 1.82 | 0.16 | 0.969 | F 83% |
| 31 | 3.86 to 4.04 | 1.86 | 0.16 | 0.967 | F 80% |
| 32 | 3.93 to 4.17 | 1.90 | 0.17 | 0.966 | F 79% |
| 33 | 4.00 to 4.24 | 1.96 | 0.17 | 0.964 | F 77% |
| 34 | 4.07 to 4.33 | 1.96 | 0.14 | 0.963 | F 77% |
| 35 | 4.18 to 4.41 | 1.96 | 0.15 | 0.961 | F 79% |
| 36 | 4.32 to 4.56 | 2.04 | 0.09 | 0.959 | F 78% |
| 37 | 4.88 to 5.07 | 0.53 | 0.10 | 0.949 | F 74% |
| 38 | 5.05 to 5.19 | 0.93 | 0.07 | 0.946 | F 74% |
| 39 | 5.09 to 5.27 | 1.00 | 0.07 | 0.944 | F 78% |
| 40 | 5.27 to 5.46 | 1.10 | 0.09 | 0.941 | F 70% |
| 41 | 5.34 to 5.55 | 1.15 | 0.09 | 0.939 | F 71% |
| 42 | 5.44 to 5.61 | 1.19 | 0.12 | 0.937 | F 62% |
| 43 | 5.50 to 5.76 | 1.31 | 0.22 | 0.936 | F 57% |
| 44 | 5.65 to 5.81 | 1.75 | 0.31 | 0.933 | Na 51% |
| 45 | 5.72 to 5.88 | 1.79 | 0.17 | 0.931 | Na 54% |
| 46 | 5.81 to 5.96 | 1.88 | 0.15 | 0.929 | Na 57% |
| 47 | 5.86 to 6.03 | 1.88 | 0.16 | 0.928 | Na 56% |
| 48 | 5.95 to 6.08 | 1.88 | 0.14 | 0.926 | Na 56% |
| 49 | 5.99 to 6.15 | 1.88 | 0.11 | 0.925 | Na 54% |
| 50 | 6.05 to 6.20 | 1.88 | 0.12 | 0.924 | Na 52% |
| 51 | 6.13 to 6.26 | 1.92 | 0.12 | 0.922 | Na 49% |
| 52 | 6.20 to 6.32 | 1.91 | 0.13 | 0.920 | F 45% |
| 53 | 6.25 to 6.39 | 1.91 | 0.10 | 0.919 | Na 46% |
| 54 | 6.34 to 6.49 | 1.87 | 0.08 | 0.917 | Na 49% |
| 55 | 6.45 to 6.61 | 1.87 | 0.09 | 0.914 | Na 51% |
| 56 | 6.53 to 6.67 | 1.89 | 0.08 | 0.912 | Na 52% |
| 57 | 6.59 to 6.78 | 1.88 | 0.12 | 0.910 | Na 52% |
| 58 | 6.73 to 6.92 | 2.03 | 0.14 | 0.907 | Na 44% |
| 59 | 6.81 to 6.99 | 1.97 | 0.15 | 0.904 | Na 38% |
| 60 | 6.88 to 7.08 | 2.13 | 0.25 | 0.902 | Na 39% |
| 61 | 7.04 to 7.20 | 2.33 | 0.14 | 0.898 | F 35% |
| 62 | 7.13 to 7.28 | 2.31 | 0.15 | 0.896 | F 36% |
| 63 | 7.19 to 7.36 | 2.31 | 0.15 | 0.894 | F 35% |
| 64 | 7.32 to 7.45 | 2.17 | 0.11 | 0.891 | F 37% |
| 65 | 7.40 to 7.56 | 2.15 | 0.12 | 0.889 | F 39% |
| 66 | 7.50 to 7.66 | 2.19 | 0.11 | 0.886 | F 37% |
| 67 | 7.57 to 7.77 | 2.20 | 0.11 | 0.883 | Li 40% |
| 68 | 7.66 to 7.82 | 2.20 | 0.09 | 0.881 | F 39% |
| 69 | 7.72 to 7.97 | 2.12 | 0.15 | 0.878 | F 41% |
| 70 | 7.88 to 8.09 | 2.08 | 0.20 | 0.875 | Li 43% |
| 71 | 7.94 to 8.13 | 1.94 | 0.25 | 0.873 | F 44% |
| 72 | 7.98 to 8.17 | 1.72 | 0.28 | 0.871 | F 53% |
| 73 | 8.12 to 8.23 | 1.38 | 0.22 | 0.869 | F 67% |
| 74 | 8.17 to 8.27 | 1.38 | 0.19 | 0.868 | F 69% |
| 75 | 8.23 to 8.31 | 1.39 | 0.20 | 0.866 | F 68% |
| 76 | 8.27 to 8.34 | 1.33 | 0.18 | 0.865 | F 70% |
| 77 | 8.33 to 8.42 | 1.26 | 0.15 | 0.863 | F 73% |
| 78 | 8.36 to 8.45 | 1.16 | 0.16 | 0.862 | F 77% |
| 79 | 8.41 to 8.48 | 1.18 | 0.13 | 0.861 | F 76% |
| 80 | 8.43 to 8.54 | 1.26 | 0.20 | 0.860 | F 70% |
| 81 | 8.49 to 8.59 | 1.37 | 0.24 | 0.858 | F 63% |
| 82 | 8.53 to 8.65 | 1.22 | 0.25 | 0.856 | F 67% |
| 83 | 8.59 to 8.70 | 1.22 | 0.25 | 0.855 | F 68% |
| 84 | 8.65 to 8.76 | 1.03 | 0.20 | 0.853 | F 73% |
| 85 | 8.69 to 8.81 | 1.06 | 0.20 | 0.852 | F 73% |
| 86 | 8.76 to 8.88 | 1.05 | 0.17 | 0.850 | F 72% |
| 87 | 8.83 to 8.93 | 1.10 | 0.17 | 0.848 | F 70% |
| 88 | 8.88 to 9.01 | 1.14 | 0.19 | 0.846 | F 68% |
| 89 | 8.95 to 9.06 | 1.12 | 0.23 | 0.844 | F 69% |
| 90 | 8.99 to 9.13 | 1.12 | 0.17 | 0.842 | F 69% |
| 91 | 9.05 to 9.20 | 1.18 | 0.22 | 0.840 | F 67% |
| 92 | 9.10 to 9.25 | 1.15 | 0.21 | 0.837 | F 67% |
| 93 | 9.22 to 9.33 | 1.14 | 0.20 | 0.835 | F 68% |
| 94 | 9.28 to 9.57 | 1.36 | 0.20 | 0.830 | F 52% |
| 95 | 9.37 to 9.74 | 1.36 | 0.21 | 0.826 | F 50% |
| 96 | 9.51 to 9.88 | 1.48 | 0.19 | 0.822 | F 47% |
| 97 | 9.61 to 10.02 | 1.66 | 0.12 | 0.817 | F 47% |
| 98 | 9.86 to 10.08 | 1.57 | 0.10 | 0.812 | F 55% |
| 99 | 10.03 to 10.15 | 1.51 | 0.16 | 0.808 | F 63% |
| 100 | 10.10 to 10.27 | 1.46 | 0.12 | 0.805 | F 67% |
| 101 | 10.21 to 10.45 | 1.47 | 0.11 | 0.801 | F 58% |
| 102 | 10.33 to 10.62 | 1.62 | 0.10 | 0.795 | Li 47% |
| 103 | 10.43 to 10.73 | 1.60 | 0.10 | 0.792 | Li 49% |
| 104 | 10.56 to 10.96 | 1.61 | 0.13 | 0.786 | Li 54% |
| 105 | 10.72 to 11.10 | 1.63 | 0.09 | 0.780 | Li 57% |
| 106 | 11.04 to 11.39 | 1.75 | 0.08 | 0.771 | Li 58% |
| 107 | 11.47 to 11.57 | 0.90 | 0.03 | 0.759 | F 70% |
| 108 | 11.55 to 11.66 | 0.93 | 0.02 | 0.756 | F 68% |
| 109 | 12.15 to 12.20 | 0.35 | 0.01 | 0.736 | F 97% |
| 110 | 12.21 to 12.29 | 0.38 | 0.02 | 0.734 | F 95% |
| 111 | 12.24 to 12.34 | 0.35 | 0.03 | 0.732 | F 95% |
| 112 | 12.26 to 12.39 | 0.36 | 0.03 | 0.730 | F 95% |
| 113 | 12.36 to 12.45 | 0.43 | 0.03 | 0.728 | F 95% |
| 114 | 12.39 to 12.53 | 0.47 | 0.03 | 0.726 | F 95% |
| 115 | 12.47 to 12.58 | 0.48 | 0.02 | 0.723 | F 94% |
| 116 | 12.58 to 12.70 | 0.55 | 0.03 | 0.719 | F 97% |
| 117 | 12.65 to 12.84 | 0.58 | 0.03 | 0.715 | F 98% |
| 118 | 14.05 to 14.29 | 0.24 | 0.02 | 0.663 | F 81% |
| 119 | 14.22 to 14.36 | 0.28 | 0.01 | 0.659 | F 83% |
| 120 | 14.34 to 14.52 | 0.32 | 0.05 | 0.653 | F 87% |
| 121 | 14.43 to 14.63 | 0.38 | 0.04 | 0.650 | F 89% |
| 122 | 14.48 to 14.70 | 0.39 | 0.02 | 0.646 | F 90% |
| 123 | 14.64 to 14.82 | 0.39 | 0.01 | 0.643 | F 90% |
| 124 | 14.72 to 14.89 | 0.39 | 0.01 | 0.639 | F 90% |
| 125 | 14.82 to 14.97 | 0.41 | 0.01 | 0.636 | F 91% |
| 126 | 14.91 to 15.07 | 0.42 | 0.01 | 0.633 | F 91% |
| 127 | 15.05 to 15.14 | 0.44 | 0.02 | 0.628 | F 93% |
| 128 | 15.09 to 15.21 | 0.44 | 0.01 | 0.626 | F 93% |
| 129 | 15.18 to 15.30 | 0.45 | 0.02 | 0.624 | F 94% |
| 130 | 15.22 to 15.34 | 0.46 | 0.02 | 0.621 | F 94% |
| 131 | 15.30 to 15.46 | 0.46 | 0.02 | 0.618 | F 93% |
| 132 | 15.40 to 15.58 | 0.44 | 0.01 | 0.614 | F 91% |
| 133 | 15.82 to 15.97 | 0.50 | 0.01 | 0.599 | F 87% |
| 134 | 15.91 to 16.06 | 0.51 | 0.01 | 0.596 | F 87% |
| 135 | 16.01 to 16.16 | 0.51 | 0.01 | 0.592 | F 87% |
| 136 | 16.11 to 16.23 | 0.51 | 0.01 | 0.589 | F 88% |
| 137 | 16.23 to 16.38 | 0.52 | 0.01 | 0.585 | F 88% |
| 138 | 16.30 to 16.46 | 0.52 | 0.01 | 0.582 | F 88% |
| 139 | 17.17 to 17.81 | 0.38 | 0.01 | 0.541 | F 57% |
| 140 | 17.38 to 17.96 | 0.37 | 0.01 | 0.534 | F 56% |
| 141 | 17.82 to 18.16 | 0.36 | 0.02 | 0.524 | F 55% |
| 142 | 18.00 to 18.32 | 0.38 | 0.01 | 0.518 | F 55% |
| 143 | 18.24 to 18.67 | 0.37 | 0.01 | 0.506 | F 60% |
| 144 | 18.59 to 18.85 | 0.39 | 0.02 | 0.496 | F 74% |
| 145 | 18.77 to 18.90 | 0.40 | 0.01 | 0.493 | F 89% |
| 146 | 18.86 to 19.11 | 0.40 | 0.01 | 0.490 | F 79% |
| 147 | 18.99 to 19.24 | 0.39 | 0.01 | 0.483 | F 80% |
| 148 | 19.22 to 19.59 | 0.42 | 0.02 | 0.475 | F 67% |
| 149 | 19.43 to 19.75 | 0.40 | 0.02 | 0.468 | F 56% |
| 150 | 19.70 to 20.31 | 0.38 | 0.01 | 0.454 | F 55% |
| 151 | 20.46 to 20.51 | 0.36 | 0.00 | 0.438 | F 98% |
| 152 | 20.50 to 20.55 | 0.35 | 0.00 | 0.436 | F 98% |
| 153 | 20.52 to 20.58 | 0.35 | 0.01 | 0.436 | F 97% |
| 154 | 22.22 to 22.65 | 0.32 | 0.00 | 0.377 | Si 58% |
| 155 | 22.56 to 22.89 | 0.32 | 0.01 | 0.367 | Si 59% |
| 156 | 22.70 to 22.99 | 0.32 | 0.00 | 0.364 | Si 59% |
| 157 | 22.99 to 23.41 | 0.31 | 0.01 | 0.354 | Si 58% |
| 158 | 23.11 to 23.56 | 0.31 | 0.01 | 0.350 | Si 59% |
| 159 | 23.32 to 24.06 | 0.32 | 0.01 | 0.338 | Si 58% |
| 160 | 23.71 to 24.40 | 0.32 | 0.01 | 0.330 | Si 58% |
| 161 | 24.00 to 24.68 | 0.33 | 0.01 | 0.323 | Si 59% |
| 162 | 24.07 to 25.09 | 0.33 | 0.01 | 0.315 | Si 60% |

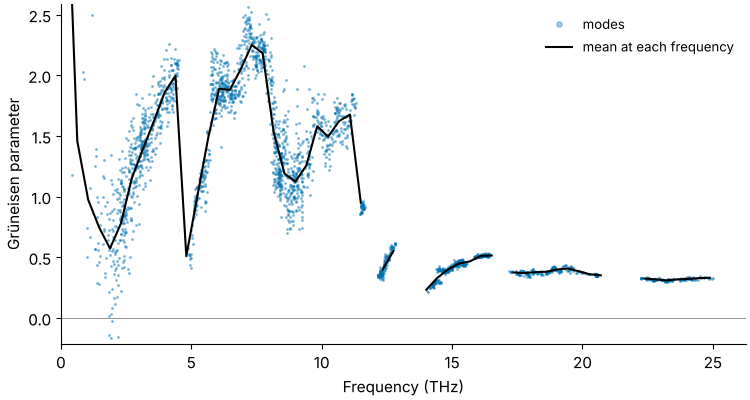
The volume Grüneisen parameters of 2,500 modes of S45 picked at random from the mesh, of which 1 lie outside the plot. A positive one softens as the crystal swells. Modes with a negative one hold 0.4% of the heat capacity at 300 K.

#### Expansion to first order

Warming at a fixed cell builds up a thermal pressure, positive in compression, whose slope with temperature is Σ c·γᵢ/V over the modes, where c is a mode's heat capacity. Letting the cell yield turns that into α = S·Σ c·γ/V. At 300 K, Cv = 2.3711 k per atom and V = 11.427 Å³ per atom, so Cv/V = 2.8648 MPa/K.

| Direction | γ, weighted by heat capacity | Thermal pressure's slope (MPa/K) | α (10⁻⁶/K) |
| --- | --- | --- | --- |
| xx | 1.258 | 3.603 | 24.03 |
| yy | 1.140 | 3.266 | 28.44 |
| zz | 1.264 | 3.620 | 25.96 |
| yz | −0.030 | −0.086 | −4.43 |
| xz | 0.028 | 0.080 | 5.07 |
| xy | 0.032 | 0.092 | 5.84 |

The first three add up to a volume coefficient of 78.4×10⁻⁶/K, and the shears are engineering strains. The tensor's principal values are 20.6, 27.7, 30.2×10⁻⁶/K. Zero-point motion alone swells the static cell by 1.68% in volume. The heat capacity at constant pressure adds T·V·α·C·α, which is 0.0682 k per atom at 300 K.

| T (K) | γ = αBV/Cv | α along a (10⁻⁶/K) | along b | along c | α volume | Volume over the static one (%) | Cp (J/(K mol of atoms)) |
| --- | --- | --- | --- | --- | --- | --- | --- |
| 30 | 1.016 | 1.49 | 1.41 | 1.95 | 4.53 | 1.686 | 1.352 |
| 40 | 1.124 | 2.84 | 2.79 | 3.62 | 8.88 | 1.692 | 2.398 |
| 50 | 1.209 | 4.35 | 4.56 | 5.45 | 13.90 | 1.704 | 3.489 |
| 75 | 1.334 | 8.32 | 9.73 | 10.19 | 27.43 | 1.755 | 6.255 |
| 100 | 1.368 | 11.97 | 14.49 | 14.40 | 39.78 | 1.840 | 8.866 |
| 125 | 1.361 | 14.98 | 18.23 | 17.77 | 49.72 | 1.952 | 11.178 |
| 150 | 1.337 | 17.34 | 21.05 | 20.36 | 57.39 | 2.086 | 13.175 |
| 200 | 1.282 | 20.63 | 24.80 | 23.90 | 67.85 | 2.402 | 16.332 |
| 250 | 1.238 | 22.68 | 27.03 | 26.07 | 74.28 | 2.758 | 18.616 |
| 300 | 1.207 | 24.03 | 28.44 | 27.47 | 78.43 | 3.141 | 20.282 |
| 350 | 1.184 | 24.95 | 29.38 | 28.41 | 81.23 | 3.540 | 21.520 |
| 400 | 1.167 | 25.59 | 30.03 | 29.07 | 83.19 | 3.952 | 22.464 |
| 450 | 1.155 | 26.06 | 30.50 | 29.55 | 84.62 | 4.371 | 23.204 |
| 500 | 1.146 | 26.41 | 30.85 | 29.91 | 85.68 | 4.797 | 23.799 |
| 600 | 1.134 | 26.89 | 31.31 | 30.40 | 87.12 | 5.662 | 24.706 |
| 700 | 1.126 | 27.19 | 31.61 | 30.70 | 88.02 | 6.538 | 25.379 |

Under 30 K the mesh is too coarse for the few modes that count. By 800 K the strain from warming has passed 1.7% in the mean or 3% in one direction, and a theory of first order gives no value.

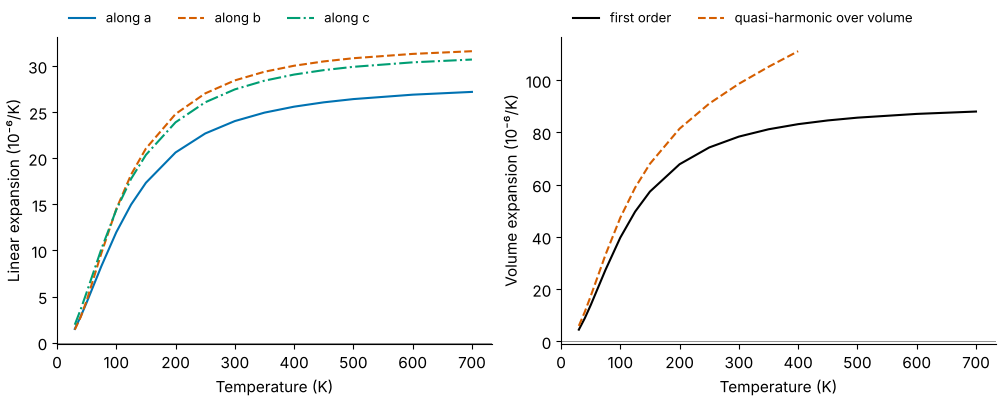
The coefficients of thermal expansion of S45, along the conventional cell's axes to first order (left) and of its volume (right). The first-order curves end before the strain from warming passes 1.7% in the mean or 3% in one direction. The quasi-harmonic curve ends where its least free energy leaves the volumes in the fit, or at 1,000 K.

#### The quasi-harmonic approximation over volume

At each of these volumes the cell's shape and the atoms were relaxed in the static potential, and the phonons were calculated again. Energies are in meV per atom, the static one being measured from the static minimum.

| Change (%) | Volume (Å³/atom) | Static energy | Static pressure (GPa) | Lowest mode (THz) | Mean (THz) | Phonons' free energy at 0 K | 300 K | 600 K | 900 K | In the fit |
| --- | --- | --- | --- | --- | --- | --- | --- | --- | --- | --- |
| −3.5 | 11.027 | 2.07 | 1.726 | 0.17 | 10.258 | 63.64 | 33.80 | −56.24 | −183.46 | yes |
| −2.0 | 11.199 | 0.66 | 0.939 | 0.17 | 10.120 | 62.78 | 32.26 | −58.98 | −187.47 | yes |
| −1.0 | 11.313 | 0.16 | 0.455 | 0.17 | 10.031 | 62.23 | 31.27 | −60.76 | −190.08 | yes |
| 0.0 | 11.427 | 0.00 | 0.000 | 0.16 | 9.944 | 61.69 | 30.26 | −62.58 | −192.76 | yes |
| 1.0 | 11.541 | 0.15 | −0.427 | 0.15 | 9.859 | 61.16 | 29.26 | −64.39 | −195.41 | yes |
| 2.0 | 11.656 | 0.60 | −0.828 | 0.15 | 9.774 | 60.63 | 28.21 | −66.29 | −198.21 | yes |
| 3.5 | 11.827 | 1.79 | −1.382 | 0.12 | 9.649 | 59.86 | 26.62 | −69.22 | −202.52 | yes |
| 5.0 | 11.999 | 3.54 | −1.884 | 0.12 | 9.540 | 59.18 | 25.29 | −71.64 | −206.08 | yes |
| 7.0 | 12.227 | 6.67 | −2.481 | 0.07 | 9.377 | 58.17 | 22.97 | −75.97 | −212.47 | no |
| 9.5 | 12.513 | 11.68 | −3.119 | 0.07i | 9.198 | 57.06 | 20.33 | −80.90 | −219.78 | no |

Modes that are imaginary or under 0.1 THz are left out of the sums, and take their entropy with them. So the fit uses the longest run of volumes round the static one in which a real lowest mode keeps a third of its frequency, the share that is left out changes by under 0.05%, the cell relaxed, and the results lie on smooth curves.

The static energy is fitted by a third-order Birch–Murnaghan curve, which gives the calculated pressures within 0.01 GPa, and the phonons' free energy by a parabola, which misses it at 300 K by at most 0.102 meV per atom. Their sum F is least at the equilibrium volume. There B = V·∂²F/∂V², α = (∂s/∂V)/B with s the entropy, and Cp = Cv + T·V·B·α².

| T (K) | Volume (Å³/atom) | B (GPa) | α volume (10⁻⁶/K) | The same to first order | Cp (J/(K mol of atoms)) |
| --- | --- | --- | --- | --- | --- |
| 0 | 11.6241 | 42.0 | 0.0 | 0.0 | 0.000 |
| 50 | 11.6273 | 41.9 | 17.3 | 13.9 | 3.645 |
| 75 | 11.6348 | 41.7 | 33.2 | 27.4 | 6.495 |
| 100 | 11.6465 | 41.3 | 47.4 | 39.8 | 9.150 |
| 125 | 11.6620 | 40.9 | 58.9 | 49.7 | 11.482 |
| 150 | 11.6807 | 40.4 | 68.0 | 57.4 | 13.489 |
| 200 | 11.7247 | 39.3 | 81.5 | 67.9 | 16.666 |
| 250 | 11.7754 | 38.2 | 91.1 | 74.3 | 18.979 |
| 300 | 11.8315 | 37.1 | 98.6 | 78.4 | 20.690 |
| 350 | 11.8920 | 35.9 | 105.1 | 81.2 | 21.992 |
| 400 | 11.9566 | 34.7 | 111.1 | 83.2 | 23.019 |

By 450 K the least free energy has left the volumes in the fit, and no value is given.

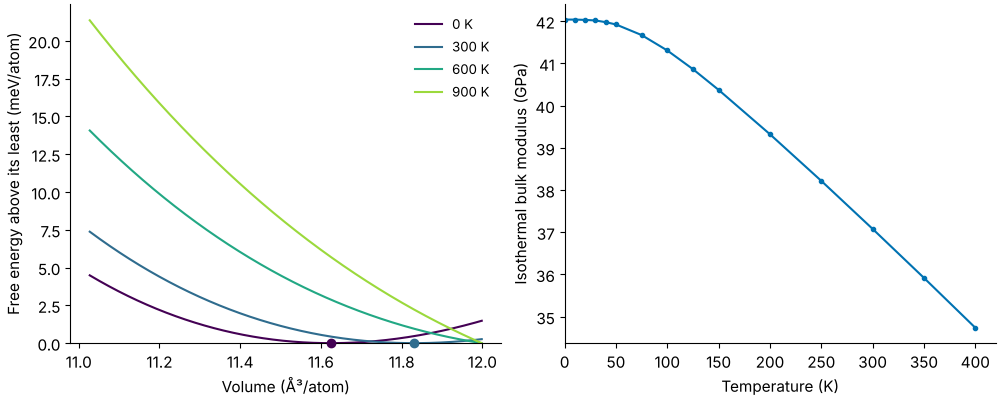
The fitted quasi-harmonic free energy of S45 against volume, each curve measured from its own lowest value, with a dot on each minimum that lies inside the range (left). The bulk modulus is the curvature at the minimum (right).

#### Error bars

The first-order calculation was repeated with a supercell of 270 atoms, a mesh of 6×4×6 and strains of ±1.0%. Its lowest mode is 0.79i THz. At 300 K the two runs give the following.

| Run | α along a (10⁻⁶/K) | along b | along c | α volume | γ = αBV/Cv | Static B (GPa) | Cp (J/(K mol of atoms)) | Entropy (J/(K mol of atoms)) |
| --- | --- | --- | --- | --- | --- | --- | --- | --- |
| Main | 24.03 | 28.44 | 27.47 | 78.43 | 1.21 | 44.07 | 20.28 | 21.65 |
| Repeated | 26.21 | 31.05 | 28.22 | 80.58 | 1.24 | 44.13 | 20.28 | 21.61 |

The fit over volume was repeated without an outer volume.

| Fit | B (GPa) | α volume (10⁻⁶/K) |
| --- | --- | --- |
| All volumes | 37.08 | 98.64 |
| Without the smallest | 37.59 | 96.64 |

The potential was tested against r²SCAN+rVV10 in a cell of 54 atoms of S45, at rest and with every atom moved at random by about 0.06 Å along each axis, one way and then the opposite way. The part of the forces that changes sign is harmonic, and the part that keeps its sign is anharmonic.

| Part | DFT's rms force (eV/Å) | The potential's over DFT's, by least squares | Rms miss |
| --- | --- | --- | --- |
| Harmonic | 1.0002 | 1.00 | 4% |
| Anharmonic | 0.3400 | 0.99 | 2% |

Scaling each set of constants to match DFT gives a further row. The expansion goes as the cubic constants over the square of the harmonic ones, γ as their plain ratio, B as the harmonic ones, and the entropy as −1.5R times their logarithm.

| Value | Source | Arithmetic | Change |
| --- | --- | --- | --- |
| Volume expansion, first order (10⁻⁶/K) | supercell, mesh and strain | 80.58 − 78.43 | 2.15 |
| Volume expansion, first order (10⁻⁶/K) | the two theories | 98.64 − 78.43 | 20.21 |
| Volume expansion, first order (10⁻⁶/K) | the potential against DFT | 78.43 × (1.00²/0.99 − 1) | 0.79 |
| Volume expansion, quasi-harmonic over volume (10⁻⁶/K) | the two theories | 78.43 − 98.64 | −20.21 |
| Volume expansion, quasi-harmonic over volume (10⁻⁶/K) | the fit's range | 96.64 − 98.64 | −2.00 |
| Volume expansion, quasi-harmonic over volume (10⁻⁶/K) | the potential against DFT | 98.64 × (1.00²/0.99 − 1) | 1.00 |
| Grüneisen parameter, αBV/Cv | supercell, mesh and strain | 1.24 − 1.21 | 0.03 |
| Grüneisen parameter, αBV/Cv | the two theories | 20.21 × 0.0154, which is BV/Cv in 10⁶ K | 0.31 |
| Grüneisen parameter, αBV/Cv | the potential against DFT | 1.21 × (1.00/0.99 − 1) | 0.01 |
| Cp (J/(K mol of atoms)) | supercell, mesh and strain | 20.28 − 20.28 | 0.00 |
| Cp (J/(K mol of atoms)) | the expansion's bar | 2 × 20.34/78.43 × 0.57, which is Cp − Cv | 0.30 |
| Vibrational entropy (J/(K mol of atoms)) | supercell, mesh and strain | 21.61 − 21.65 | −0.04 |
| Vibrational entropy (J/(K mol of atoms)) | the potential against DFT | 1.5R × ln 1.00 | 0.00 |
| Static bulk modulus (GPa) | supercell, mesh and strain | 44.13 − 44.07 | 0.06 |
| Static bulk modulus (GPa) | the potential against DFT | 44.07 × (1/1.00 − 1) | 0.00 |
| Bulk modulus, quasi-harmonic over volume (GPa) | the fit's range | 37.59 − 37.08 | 0.51 |
| Bulk modulus, quasi-harmonic over volume (GPa) | the potential against DFT | 37.08 × (1/1.00 − 1) | 0.00 |

A value's bar is the root of the sum of the squares of its changes, and at least one in the last place that is printed.

### The polymorph's values

| At 300 K | Value | Error bar | The bar covers |
| --- | --- | --- | --- |
| Volume expansion, first order (10⁻⁶/K) | 78.4 | ±20.3 | supercell, mesh and strain; the two theories; the potential against DFT |
| Volume expansion, quasi-harmonic over volume (10⁻⁶/K) | 98.6 | ±20.3 | the two theories; the fit's range; the potential against DFT |
| Grüneisen parameter, αBV/Cv | 1.21 | ±0.31 | supercell, mesh and strain; the two theories; the potential against DFT |
| Cp (J/(K mol of atoms)) | 20.28 | ±0.30 | supercell, mesh and strain; the expansion's bar |
| Vibrational entropy (J/(K mol of atoms)) | 21.65 | ±0.04 | supercell, mesh and strain; the potential against DFT |
| Static bulk modulus (GPa) | 44.1 | ±0.1 | supercell, mesh and strain; the potential against DFT |
| Bulk modulus, quasi-harmonic over volume (GPa) | 37.1 | ±0.5 | the fit's range; the potential against DFT |
| Cp (J/(g K)) | 1.004 | ±0.015 | supercell, mesh and strain; the expansion's bar |
| Debye temperature of the hot limit, from the mean square frequency (K) | 719 | not calculated | nothing |

The linear expansion of S45 at 300 K, to first order and in 10⁻⁶/K, is:

| Run | Along a | Along b | Along c | Least principal value | Middle | Greatest |
| --- | --- | --- | --- | --- | --- | --- |
| Main | 24.0 | 28.4 | 27.5 | 20.6 | 27.7 | 30.2 |
| Repeated with other settings | 26.2 | 31.0 | 28.2 | 22.8 | 26.0 | 31.8 |

As a test, six supercells were drawn from the harmonic phonons' own distribution of displacements, with zero-point motion. This is the rms force that the harmonic constants miss in them, as a share of the whole, at the first of 100, 300 and 600 K where it passes 40%. A large share need not shift an element's mean frequency much.

| T (K) | All atoms of S45 | Li | F | Na | Si | Ti |
| --- | --- | --- | --- | --- | --- | --- |
| 300 | 29% | 55% | 30% | 40% | 22% | 22% |
| 600 | 41% | 67% | 42% | 57% | 27% | 28% |

No bar covers anharmonicity beyond the quasi-harmonic level or the functional's error. The test against DFT enters only as overall ratios of the forces in a fixed cell, and strains nothing, so the potential's error can be far over these bars, most of all in the bulk modulus. Over all directions, the two runs' linear expansions of S45 differ by up to 6.2 × 10⁻⁶/K, or 65% of the range of the main run's principal values, so the anisotropy isn't resolved. In S45 41% of the rms force at 600 K isn't harmonic, so its values at that temperature and above are rough. For Li in S45 55% of the rms force isn't harmonic at 300 K, so that element's motion is rough from there. No separate long-range electric term is added to the phonons, so the splitting of longitudinal from transverse optical modes is missing at Γ and rough near it. Values above room temperature assume that the phase survives.

The route over volume fits a parabola to the phonons' free energy and entropy. On the same volumes, other polynomials give:

| T (K) | Fit | Volume expansion (10⁻⁶/K) | Bulk modulus (GPa) |
| --- | --- | --- | --- |
| 300 | Parabola, as above | 98.6 | 37.1 |
| 300 | Cubic | 86.6 | 41.4 |
| 300 | Quartic | 73.0 | 50.1 |
| 400 | Parabola, as above | 111.1 | 34.7 |
| 400 | Cubic | 85.4 | 42.7 |
| 400 | Quartic | 54.5 | 64.3 |

So these quasi-harmonic values hang on the fit's order, which no bar covers. The higher orders also follow the noise more, so they don't replace the parabola's.

## Inelastic neutron scattering of polymorph S45

The phonons here are calculated in the learned interatomic potential that was used for the structure search.

A neutron that creates a phonon loses that phonon's energy, so the scattering at each momentum transfer Q maps the spectrum. For one mode of angular frequency ω and eigenvector e, the strength is |Σ b·exp(−Q·U·Q/2)·(Q·e)/√m|²·(n + 1)·ħ/(2ω). Σ runs over the primitive cell's N atoms, b is the natural element's coherent scattering length in pymatgen's table, U the atom's mean square displacement, m its mass and n the mode's occupation. The dynamical matrix is taken at Q with the atoms' positions in its phases, so e already holds the phase factor through which the atoms interfere. S(Q, E) is the sum of the strengths in an energy bin, averaged over the directions of Q, and divided by N and by the bin's width. Modes under 0.1 THz are left out.

### Polymorph S45

The phonons are the learned potential's, from a supercell of 648 atoms. In each of 40 shells of Q, 0.25 1/Å thick, 100 vectors were drawn at random. The table gives S(Q, E) in thousandths of fm² per meV and atom, averaged over ranges of Q in 1/Å. Empty rows are skipped. Below the optical modes the scattering comes from few of the vectors, and is the least sure. Warming fills the low modes, but its thermal factor also weakens every one-phonon line, so the warm spectrum can lie under the cold one at high energies.

| Energy (meV) | 20 K, Q 0 to 2 | 20 K, Q 2 to 4 | 20 K, Q 4 to 6 | 20 K, Q 6 to 8 | 20 K, Q 8 to 10 | 300 K, Q 2 to 10 |
| --- | --- | --- | --- | --- | --- | --- |
| 0.0 to 2.6 | 0.2 | 3.1 | 25.4 | 12.1 | 63.7 | 141.3 |
| 2.6 to 5.3 | 0.5 | 8.7 | 23.4 | 33.6 | 59.3 | 103.2 |
| 5.3 to 7.9 | 1.1 | 24.1 | 54.2 | 91.5 | 135.8 | 172.9 |
| 7.9 to 10.5 | 2.8 | 51.8 | 132.4 | 201.7 | 310.7 | 292.2 |
| 10.5 to 13.2 | 3.0 | 57.4 | 133.4 | 210.9 | 338.1 | 248.3 |
| 13.2 to 15.8 | 2.3 | 36.7 | 87.9 | 140.8 | 208.1 | 140.8 |
| 15.8 to 18.4 | 2.4 | 29.9 | 68.6 | 105.6 | 172.3 | 101.6 |
| 18.4 to 21.1 | 0.4 | 4.6 | 10.9 | 17.4 | 26.1 | 13.8 |
| 21.1 to 23.7 | 1.4 | 16.9 | 39.8 | 67.0 | 100.3 | 48.9 |
| 23.7 to 26.3 | 2.1 | 17.1 | 42.7 | 75.7 | 104.2 | 50.2 |
| 26.3 to 29.0 | 1.5 | 10.0 | 25.2 | 42.9 | 61.7 | 27.3 |
| 29.0 to 31.6 | 1.3 | 9.3 | 22.5 | 38.8 | 54.5 | 23.5 |
| 31.6 to 34.2 | 1.7 | 12.5 | 30.2 | 52.7 | 74.3 | 29.7 |
| 34.2 to 36.8 | 3.1 | 19.4 | 50.2 | 87.8 | 123.7 | 47.0 |
| 36.8 to 39.5 | 2.5 | 9.8 | 25.5 | 46.4 | 64.1 | 24.4 |
| 39.5 to 42.1 | 1.3 | 5.9 | 14.3 | 26.6 | 37.7 | 14.0 |
| 42.1 to 44.7 | 1.0 | 4.7 | 11.1 | 20.1 | 28.8 | 10.8 |
| 44.7 to 47.4 | 0.4 | 1.8 | 4.5 | 8.3 | 10.3 | 4.1 |
| 47.4 to 50.0 | 0.7 | 1.9 | 6.4 | 10.3 | 14.9 | 5.2 |
| 50.0 to 52.6 | 2.9 | 10.1 | 29.9 | 56.9 | 73.1 | 24.0 |
| 52.6 to 55.3 | 0.2 | 0.7 | 1.8 | 3.5 | 4.8 | 1.5 |
| 57.9 to 60.5 | 0.6 | 4.3 | 13.4 | 23.6 | 33.6 | 11.2 |
| 60.5 to 63.2 | 0.9 | 8.5 | 22.0 | 38.3 | 57.6 | 19.4 |
| 63.2 to 65.8 | 0.5 | 3.7 | 9.2 | 16.3 | 22.9 | 7.9 |
| 65.8 to 68.4 | 0.8 | 5.1 | 14.9 | 24.5 | 35.4 | 12.0 |
| 68.4 to 71.1 | 0.0 | 0.0 | 0.0 | 0.1 | 0.2 | 0.0 |
| 71.1 to 73.7 | 0.2 | 1.1 | 2.8 | 5.0 | 6.2 | 2.3 |
| 73.7 to 76.3 | 0.2 | 1.6 | 4.3 | 8.1 | 10.0 | 3.7 |
| 76.3 to 79.0 | 0.8 | 2.6 | 7.1 | 13.7 | 19.1 | 6.4 |
| 79.0 to 81.6 | 0.4 | 1.7 | 4.7 | 8.9 | 12.3 | 4.1 |
| 81.6 to 84.2 | 0.1 | 0.6 | 1.4 | 2.6 | 3.3 | 1.2 |
| 84.2 to 86.9 | 1.1 | 1.9 | 6.9 | 13.3 | 17.0 | 5.6 |
| 89.5 to 92.1 | 0.0 | 0.1 | 0.2 | 0.5 | 0.7 | 0.2 |
| 92.1 to 94.8 | 0.2 | 1.5 | 2.9 | 6.5 | 8.0 | 2.9 |
| 94.8 to 97.4 | 0.2 | 1.4 | 2.4 | 5.7 | 7.5 | 2.6 |
| 97.4 to 100.0 | 0.1 | 1.2 | 2.3 | 4.9 | 6.4 | 2.3 |
| 100.0 to 102.6 | 0.1 | 0.9 | 1.5 | 3.4 | 4.3 | 1.5 |
| 102.6 to 105.3 | 0.0 | 0.1 | 0.2 | 0.3 | 0.5 | 0.2 |

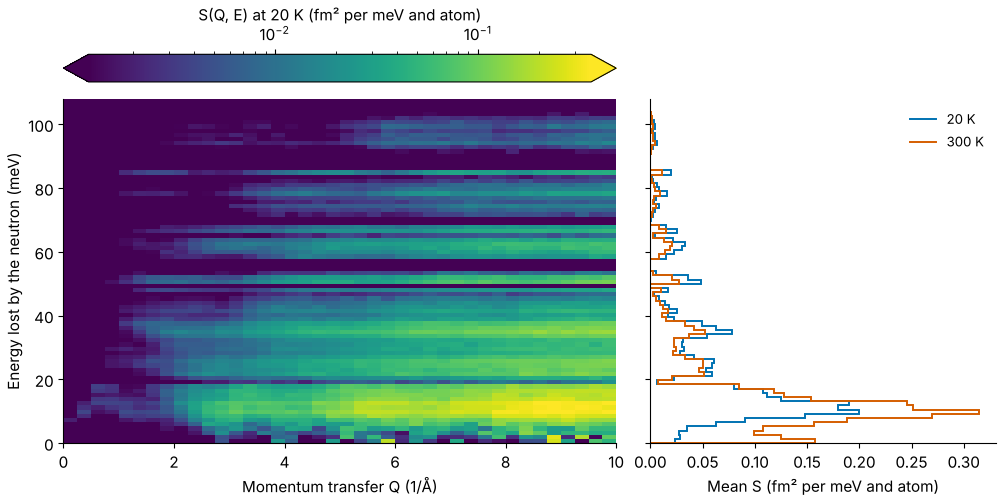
The coherent one-phonon scattering by a powder of S45 at 20 K (left, on a logarithmic scale), and its mean over Q from 2 to 10 1/Å at two temperatures (right). The speckle comes from sampling 100 vectors in each shell of Q.

These are the peaks of the mean spectrum at 20 K. A peak is a bin, 1.32 meV wide, that stands over three combined standard errors above the dip between it and any higher one. The search starts after the first bin that lies wholly above 0.1 THz, and at most the ten highest are listed.

| Energy (meV) | THz | S (fm² per meV and atom) | Standard error of S over ten batches of directions |
| --- | --- | --- | --- |
| 9.9 | 2.39 | 0.1999 | ±0.0031 |
| 12.5 | 3.02 | 0.1906 | ±0.0017 |
| 21.7 | 5.25 | 0.0591 | ±0.0007 |
| 25.7 | 6.20 | 0.0611 | ±0.0006 |
| 29.6 | 7.16 | 0.0326 | ±0.0004 |
| 34.9 | 8.43 | 0.0778 | ±0.0010 |
| 41.5 | 10.02 | 0.0251 | ±0.0004 |
| 50.7 | 12.25 | 0.0489 | ±0.0005 |
| 62.5 | 15.11 | 0.0330 | ±0.0002 |
| 66.5 | 16.07 | 0.0253 | ±0.0003 |

### Limits

As a test, six supercells were drawn from the harmonic phonons' own distribution of displacements, with zero-point motion. This is the rms force that the harmonic constants miss in them, as a share of the whole, at the first of 100, 300 and 600 K where it passes 40%. A large share need not shift an element's mean frequency much.

| T (K) | All atoms of S45 | Li | F | Na | Si | Ti |
| --- | --- | --- | --- | --- | --- | --- |
| 300 | 29% | 55% | 30% | 40% | 22% | 22% |
| 600 | 41% | 67% | 42% | 57% | 27% | 28% |

The bars cover the sampling alone. Incoherent scattering, absorption, scattering by several phonons and the modes' widths are left out, as is which Q and E an instrument can reach. In S45 41% of the rms force at 600 K isn't harmonic, so its values at that temperature and above are rough. For Li in S45 55% of the rms force isn't harmonic at 300 K, so that element's motion is rough from there. No separate long-range electric term is added to the phonons, so the splitting of longitudinal from transverse optical modes is missing at Γ and rough near it.

## Powder patterns and thermal motion of polymorph S45

DFT here is VASP in r²SCAN+rVV10.

The phonons here are calculated in the learned interatomic potential that was used for the structure search.

A powder pattern is how a laboratory would recognise the phase. The lines' places follow from the cell by Bragg's law, λ = 2d sin θ, and their strengths from the structure factor F = Σ f·exp(−2π² g·U·g)·exp(2πi g·r), summed over the atoms. Here g is the reciprocal vector of length 1/d, r an atom's place, U its tensor of mean square displacements, and f its scattering strength. For X-rays f starts at the atomic number and falls with sin θ/λ, and for neutrons it's a fixed length, which doesn't grow with the atomic number. Both come from standard tables for neutral, natural atoms. The wavelength is set to λ = 1.5406 Å (copper Kα₁) throughout.

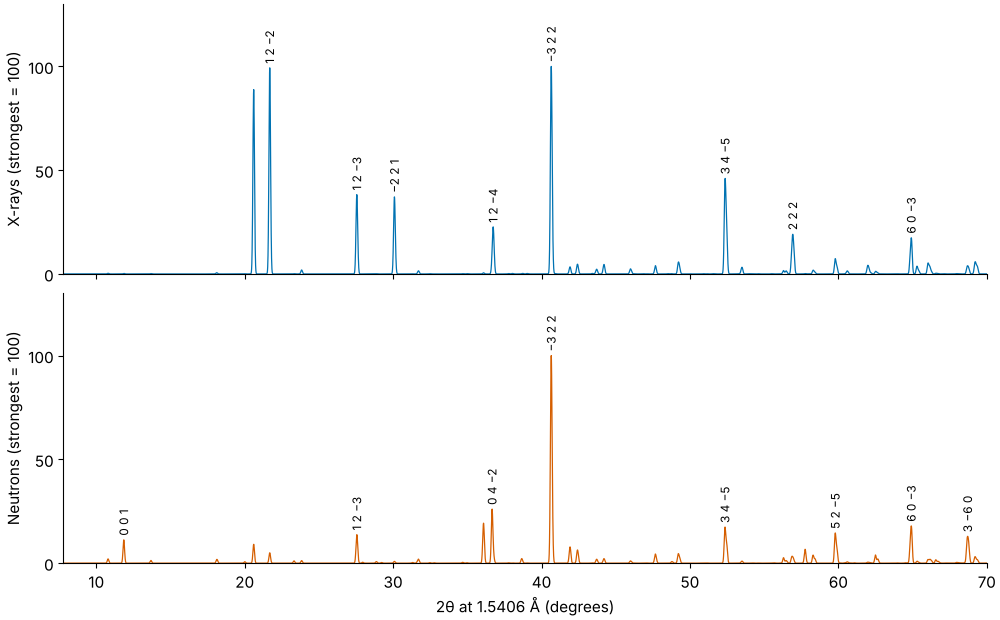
The calculated powder pattern of S45, for X-rays (top) and neutrons (bottom). Lines are given a full width of 0.12°, and some strong peaks are labelled, in the conventional cell of S45, by the reflection that adds the most at their top.

### Polymorph S45

DFT's static cell, in P1, has a = 8.528, b = 9.689 and c = 9.806 Å, with α = 119.6°, β = 115.8° and γ = 90.0°. The thermal strain comes from the learned potential's phonons in twelve strained cells. To first order it is the elastic compliance times Σ E·γ/V, where E is a mode's energy with its zero-point part, γ its Grüneisen tensor and V the volume. At 300 K that gives 0.98%, 1.11% and 1.09% along a, b and c. The cell then has a = 8.611, b = 9.796 and c = 9.913 Å, with α = 119.6°, β = 115.9° and γ = 89.9°, which is 3.2% larger in volume. The fractional coordinates are left as DFT's.

#### Thermal motion

An atom of mass m has U = Σ E·e·e*/(m·ω²), averaged over the mesh's wave vectors and summed over the branches, where E is a mode's energy with its zero-point part and e the atom's part of its eigenvector. These come from the learned potential's harmonic phonons, on a mesh of 6×6×6. A finite mesh misses a little of the longest waves' motion. At 300 K the distinct sites have the following, in Å², with B = 8π²U for the mean.

| Element and Wyckoff letter | x | y | z | Least U | Middle | Greatest | Mean U | B |
| --- | --- | --- | --- | --- | --- | --- | --- | --- |
| Li a | 0.6911 | 0.2483 | 0.9963 | 0.0186 | 0.0193 | 0.0247 | 0.0208 | 1.65 |
| Li a | 0.9987 | 0.0974 | 0.6931 | 0.0187 | 0.0193 | 0.0235 | 0.0205 | 1.62 |
| Li a | 0.3011 | 0.9011 | 0.3019 | 0.0183 | 0.0188 | 0.0261 | 0.0211 | 1.67 |
| Li a | 0.7013 | 0.7546 | 0.0057 | 0.0170 | 0.0197 | 0.0249 | 0.0205 | 1.62 |
| Li a | 0.9899 | 0.5989 | 0.6948 | 0.0187 | 0.0192 | 0.0237 | 0.0206 | 1.62 |
| Li a | 0.3017 | 0.3996 | 0.2944 | 0.0170 | 0.0194 | 0.0242 | 0.0202 | 1.60 |
| F a | 0.5197 | 0.0244 | 0.7580 | 0.0094 | 0.0179 | 0.0266 | 0.0180 | 1.42 |
| F a | 0.2348 | 0.8826 | 0.4749 | 0.0102 | 0.0193 | 0.0249 | 0.0181 | 1.43 |
| F a | 0.2366 | 0.0248 | 0.7596 | 0.0109 | 0.0180 | 0.0251 | 0.0180 | 1.42 |
| F a | 0.7603 | 0.9759 | 0.2392 | 0.0115 | 0.0164 | 0.0239 | 0.0173 | 1.36 |
| F a | 0.7599 | 0.1169 | 0.5224 | 0.0097 | 0.0180 | 0.0267 | 0.0181 | 1.43 |
| F a | 0.4759 | 0.9779 | 0.2392 | 0.0094 | 0.0194 | 0.0263 | 0.0184 | 1.45 |
| F a | 0.8498 | 0.8761 | 0.4397 | 0.0094 | 0.0169 | 0.0250 | 0.0171 | 1.35 |
| F a | 0.5832 | 0.7304 | 0.1435 | 0.0100 | 0.0181 | 0.0234 | 0.0172 | 1.36 |
| F a | 0.5538 | 0.8627 | 0.4098 | 0.0110 | 0.0167 | 0.0242 | 0.0173 | 1.37 |
| F a | 0.7895 | 0.3359 | 0.8956 | 0.0117 | 0.0157 | 0.0224 | 0.0166 | 1.31 |
| F a | 0.1021 | 0.9916 | 0.2055 | 0.0100 | 0.0155 | 0.0247 | 0.0167 | 1.32 |
| F a | 0.0989 | 0.3347 | 0.8930 | 0.0098 | 0.0170 | 0.0230 | 0.0166 | 1.31 |
| F a | 0.8940 | 0.6630 | 0.1011 | 0.0097 | 0.0141 | 0.0247 | 0.0162 | 1.28 |
| F a | 0.8992 | 0.0068 | 0.7911 | 0.0102 | 0.0165 | 0.0238 | 0.0168 | 1.33 |
| F a | 0.2041 | 0.6624 | 0.1040 | 0.0113 | 0.0156 | 0.0237 | 0.0169 | 1.33 |
| F a | 0.1425 | 0.1370 | 0.5855 | 0.0094 | 0.0173 | 0.0244 | 0.0170 | 1.34 |
| F a | 0.4388 | 0.2701 | 0.8515 | 0.0098 | 0.0168 | 0.0246 | 0.0171 | 1.35 |
| F a | 0.4084 | 0.1222 | 0.5552 | 0.0111 | 0.0172 | 0.0227 | 0.0170 | 1.34 |
| F a | 0.5386 | 0.5253 | 0.7792 | 0.0098 | 0.0173 | 0.0300 | 0.0190 | 1.50 |
| F a | 0.2370 | 0.3646 | 0.4559 | 0.0105 | 0.0185 | 0.0277 | 0.0189 | 1.49 |
| F a | 0.2160 | 0.5153 | 0.7580 | 0.0114 | 0.0168 | 0.0285 | 0.0189 | 1.49 |
| F a | 0.7581 | 0.4746 | 0.2351 | 0.0112 | 0.0184 | 0.0238 | 0.0178 | 1.41 |
| F a | 0.7560 | 0.6164 | 0.5184 | 0.0099 | 0.0162 | 0.0255 | 0.0172 | 1.36 |
| F a | 0.4738 | 0.4708 | 0.2326 | 0.0093 | 0.0169 | 0.0245 | 0.0169 | 1.33 |
| F a | 0.8533 | 0.3785 | 0.4399 | 0.0094 | 0.0163 | 0.0249 | 0.0169 | 1.33 |
| F a | 0.5879 | 0.2280 | 0.1439 | 0.0100 | 0.0179 | 0.0228 | 0.0169 | 1.33 |
| F a | 0.5569 | 0.3613 | 0.4096 | 0.0109 | 0.0166 | 0.0230 | 0.0169 | 1.33 |
| F a | 0.7930 | 0.8343 | 0.8934 | 0.0116 | 0.0163 | 0.0233 | 0.0171 | 1.35 |
| F a | 0.0988 | 0.4891 | 0.2031 | 0.0098 | 0.0158 | 0.0249 | 0.0169 | 1.33 |
| F a | 0.1032 | 0.8363 | 0.8974 | 0.0098 | 0.0173 | 0.0238 | 0.0170 | 1.34 |
| F a | 0.8896 | 0.1590 | 0.0971 | 0.0099 | 0.0160 | 0.0249 | 0.0169 | 1.34 |
| F a | 0.8926 | 0.5062 | 0.7901 | 0.0102 | 0.0163 | 0.0221 | 0.0162 | 1.28 |
| F a | 0.2047 | 0.1638 | 0.1022 | 0.0112 | 0.0144 | 0.0231 | 0.0162 | 1.28 |
| F a | 0.1273 | 0.6516 | 0.5909 | 0.0098 | 0.0167 | 0.0256 | 0.0174 | 1.37 |
| F a | 0.4615 | 0.7903 | 0.8689 | 0.0103 | 0.0157 | 0.0262 | 0.0174 | 1.37 |
| F a | 0.4062 | 0.6231 | 0.5350 | 0.0114 | 0.0162 | 0.0248 | 0.0175 | 1.38 |
| Na a | 0.3761 | 0.0049 | 0.0018 | 0.0135 | 0.0164 | 0.0167 | 0.0155 | 1.23 |
| Na a | 0.6245 | 0.8153 | 0.6210 | 0.0142 | 0.0150 | 0.0175 | 0.0156 | 1.23 |
| Na a | 0.9933 | 0.6898 | 0.3721 | 0.0139 | 0.0147 | 0.0179 | 0.0155 | 1.23 |
| Na a | 0.3771 | 0.4992 | 0.9994 | 0.0139 | 0.0157 | 0.0174 | 0.0156 | 1.23 |
| Na a | 0.6182 | 0.3072 | 0.6168 | 0.0145 | 0.0157 | 0.0168 | 0.0157 | 1.24 |
| Na a | 0.9956 | 0.1878 | 0.3761 | 0.0137 | 0.0163 | 0.0171 | 0.0157 | 1.24 |
| Si a | 0.6635 | 0.9230 | 0.3321 | 0.0089 | 0.0091 | 0.0125 | 0.0102 | 0.80 |
| Si a | 0.3301 | 0.0769 | 0.6641 | 0.0087 | 0.0091 | 0.0125 | 0.0101 | 0.80 |
| Si a | 0.6646 | 0.4216 | 0.3303 | 0.0088 | 0.0092 | 0.0123 | 0.0101 | 0.80 |
| Ti a | 0.9987 | 0.9996 | 0.9988 | 0.0089 | 0.0095 | 0.0131 | 0.0105 | 0.83 |
| Ti a | 0.3310 | 0.5786 | 0.6646 | 0.0089 | 0.0094 | 0.0135 | 0.0106 | 0.84 |
| Ti a | 0.9962 | 0.4982 | 0.9968 | 0.0089 | 0.0093 | 0.0131 | 0.0104 | 0.82 |

| T (K) | Mean U of Li | Mean U of F | Mean U of Na | Mean U of Si | Mean U of Ti |
| --- | --- | --- | --- | --- | --- |
| 0 | 0.0089 | 0.0044 | 0.0042 | 0.0021 | 0.0020 |
| 100 | 0.0108 | 0.0072 | 0.0065 | 0.0041 | 0.0040 |
| 200 | 0.0152 | 0.0120 | 0.0109 | 0.0070 | 0.0072 |
| 300 | 0.0206 | 0.0173 | 0.0156 | 0.0101 | 0.0105 |
| 400 | 0.0264 | 0.0227 | 0.0205 | 0.0133 | 0.0138 |
| 600 | 0.0385 | 0.0336 | 0.0303 | 0.0196 | 0.0206 |
| 900 | 0.0569 | 0.0501 | 0.0453 | 0.0292 | 0.0308 |

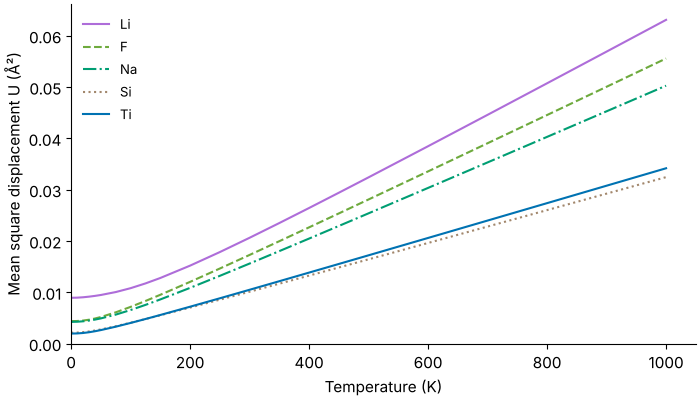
The harmonic mean square displacement along one direction in S45, averaged over directions and over each element's atoms. What remains at 0 K is zero-point motion.

#### The strongest X-ray line, worked through

For 1 0 −2, d = 4.3103 Å, so 2θ = 20.59° and sin θ/λ = 0.1160 per Å. Each element's sum is over its atoms in the calculated cell of 54, and holds their phases and thermal factors.

| Element | f (electrons) | Sum, real part | Imaginary part |
| --- | --- | --- | --- |
| Li | 2.09 | −2.754 | −4.936 |
| F | 8.08 | 4.945 | −1.262 |
| Na | 9.51 | −2.810 | 4.666 |
| Si | 11.68 | 2.971 | 0.035 |
| Ti | 18.82 | 2.971 | 0.034 |

Adding f times each sum gives |F| = 101.2 electrons. The line's strength is |F|² times the number of equivalent reflections, 2, times the Lorentz and polarisation factor (1 + cos²2θ)/(sin²θ·cos θ) = 59.7. Neutrons have the same form without the factor 1 + cos²2θ.

#### Lines

From 2θ = 3.1° to 70°, 245 distinct reflections reach 1% of the strongest for X-rays or for neutrons. These are the 150 strongest. Reflections that overlap are listed apart.

| h k l | d (Å) | 2θ (°) | Equivalents | X-ray F (electrons) | X-ray strength (strongest = 100) | Neutron F (fm) | Neutron strength (strongest = 100) |
| --- | --- | --- | --- | --- | --- | --- | --- |
| 0 1 0 | 8.1953 | 10.79 | 2 | 3.6 | 0.5 | 9.7 | 4.3 |
| 0 1 −1 | 8.1837 | 10.80 | 2 | 4.0 | 0.6 | 9.6 | 4.2 |
| 1 0 −1 | 7.4635 | 11.85 | 2 | 3.0 | 0.3 | 20.3 | 15.5 |
| 0 0 1 | 7.4620 | 11.85 | 2 | 3.1 | 0.3 | 20.3 | 15.4 |
| 1 0 0 | 7.4541 | 11.86 | 2 | 3.1 | 0.3 | 20.2 | 15.3 |
| 1 −1 0 | 6.4624 | 13.69 | 2 | 3.0 | 0.2 | 10.0 | 2.8 |
| 1 0 −2 | 4.3103 | 20.59 | 2 | 101.2 | 100.0 | 31.6 | 12.7 |
| 2 0 −1 | 4.3057 | 20.61 | 2 | 101.1 | 99.6 | 31.6 | 12.7 |
| 1 0 1 | 4.3048 | 20.62 | 2 | 101.1 | 99.6 | 31.6 | 12.7 |
| 0 2 0 | 4.0976 | 21.67 | 2 | 84.3 | 62.3 | 18.0 | 3.7 |
| 1 2 −1 | 4.0976 | 21.67 | 2 | 77.4 | 52.6 | 17.3 | 3.4 |
| 1 2 −2 | 4.0963 | 21.68 | 2 | 84.1 | 62.0 | 17.9 | 3.7 |
| 1 −2 0 | 4.0937 | 21.69 | 2 | 77.5 | 52.7 | 17.4 | 3.5 |
| 0 2 −2 | 4.0919 | 21.70 | 2 | 77.5 | 52.6 | 17.4 | 3.5 |
| 1 −2 1 | 4.0893 | 21.72 | 2 | 84.3 | 62.1 | 17.9 | 3.7 |
| 1 2 0 | 3.2370 | 27.53 | 2 | 65.7 | 22.9 | 36.8 | 9.8 |
| −1 2 1 | 3.2366 | 27.54 | 2 | 66.7 | 23.6 | 37.2 | 10.0 |
| 2 2 −2 | 3.2366 | 27.54 | 2 | 66.4 | 23.4 | 37.0 | 9.9 |
| 1 2 −3 | 3.2350 | 27.55 | 2 | 65.7 | 22.9 | 36.8 | 9.8 |
| 2 −2 0 | 3.2312 | 27.58 | 2 | 65.8 | 22.9 | 36.9 | 9.8 |
| 1 −2 2 | 3.2300 | 27.59 | 2 | 66.8 | 23.6 | 37.2 | 10.0 |
| 0 2 1 | 2.9702 | 30.06 | 2 | 61.8 | 16.8 | 9.7 | 0.6 |
| 2 2 −3 | 2.9694 | 30.07 | 2 | 61.8 | 16.8 | 9.6 | 0.6 |
| 2 2 −1 | 2.9692 | 30.07 | 2 | 79.8 | 28.0 | 10.7 | 0.7 |
| −2 2 1 | 2.9674 | 30.09 | 2 | 80.3 | 28.3 | 10.9 | 0.7 |
| 0 2 −3 | 2.9658 | 30.11 | 2 | 79.8 | 28.0 | 10.7 | 0.7 |
| 2 −2 1 | 2.9628 | 30.14 | 2 | 62.0 | 16.9 | 9.6 | 0.6 |
| 3 0 −3 | 2.4878 | 36.07 | 2 | 14.6 | 0.6 | 80.7 | 28.5 |
| 0 0 3 | 2.4873 | 36.08 | 2 | 15.3 | 0.7 | 80.3 | 28.2 |
| 3 0 0 | 2.4847 | 36.12 | 2 | 14.6 | 0.6 | 80.7 | 28.5 |
| 0 4 −2 | 2.4491 | 36.66 | 2 | 64.0 | 11.7 | 153.0 | 99.6 |
| −1 2 2 | 2.4458 | 36.72 | 2 | 43.1 | 5.3 | 16.4 | 1.1 |
| 1 2 1 | 2.4453 | 36.72 | 2 | 42.6 | 5.2 | 15.7 | 1.0 |
| −2 2 2 | 2.4451 | 36.73 | 2 | 49.3 | 6.9 | 29.1 | 3.6 |
| 3 2 −3 | 2.4450 | 36.73 | 2 | 43.3 | 5.3 | 15.9 | 1.1 |
| 2 2 −4 | 2.4449 | 36.73 | 2 | 42.5 | 5.2 | 15.7 | 1.0 |
| 2 2 0 | 2.4448 | 36.73 | 2 | 58.8 | 9.9 | 15.0 | 0.9 |
| 3 2 −2 | 2.4447 | 36.73 | 2 | 49.0 | 6.8 | 28.7 | 3.5 |
| 1 2 −4 | 2.4439 | 36.75 | 2 | 59.0 | 9.9 | 15.0 | 0.9 |
| −3 2 1 | 2.4422 | 36.77 | 2 | 59.2 | 10.0 | 15.0 | 1.0 |
| 1 −2 3 | 2.4411 | 36.79 | 2 | 49.3 | 6.9 | 29.0 | 3.5 |
| 3 −2 0 | 2.4406 | 36.80 | 2 | 42.8 | 5.2 | 15.7 | 1.0 |
| 2 −2 2 | 2.4400 | 36.81 | 2 | 43.3 | 5.3 | 16.4 | 1.1 |
| 0 2 2 | 2.2191 | 40.62 | 2 | 136.1 | 42.3 | 126.2 | 56.3 |
| 3 2 −4 | 2.2187 | 40.63 | 2 | 135.3 | 41.7 | 125.4 | 55.5 |
| 3 2 −1 | 2.2179 | 40.65 | 2 | 189.0 | 81.4 | 167.2 | 98.6 |
| −3 2 2 | 2.2175 | 40.65 | 2 | 190.2 | 82.4 | 168.2 | 99.8 |
| 0 2 −4 | 2.2164 | 40.67 | 2 | 190.5 | 82.6 | 168.5 | 100.0 |
| 3 −2 1 | 2.2139 | 40.72 | 2 | 135.8 | 41.8 | 126.1 | 55.9 |
| 2 0 −4 | 2.1551 | 41.88 | 2 | 43.9 | 4.1 | 59.6 | 11.9 |
| 4 0 −2 | 2.1528 | 41.93 | 2 | 43.7 | 4.1 | 59.4 | 11.8 |
| 2 0 2 | 2.1524 | 41.94 | 2 | 43.9 | 4.1 | 59.6 | 11.9 |
| 1 4 −1 | 2.1307 | 42.39 | 2 | 36.6 | 2.8 | 40.2 | 5.3 |
| 2 4 −3 | 2.1303 | 42.40 | 2 | 40.4 | 3.4 | 38.9 | 5.0 |
| 1 −4 0 | 2.1298 | 42.41 | 2 | 40.6 | 3.4 | 39.3 | 5.1 |
| 1 4 −4 | 2.1289 | 42.43 | 2 | 36.7 | 2.8 | 40.3 | 5.3 |
| 2 −4 1 | 2.1273 | 42.46 | 2 | 36.8 | 2.8 | 40.4 | 5.3 |
| 1 −4 3 | 2.1267 | 42.47 | 2 | 40.4 | 3.4 | 39.4 | 5.1 |
| 2 4 −2 | 2.0488 | 44.17 | 2 | 53.5 | 5.4 | 30.6 | 2.9 |
| 2 −4 0 | 2.0469 | 44.21 | 2 | 53.9 | 5.5 | 30.9 | 2.9 |
| 0 4 −4 | 2.0459 | 44.23 | 2 | 53.5 | 5.4 | 30.6 | 2.8 |
| 1 4 0 | 1.8506 | 49.19 | 2 | 38.1 | 2.1 | 33.2 | 2.8 |
| −1 4 1 | 1.8503 | 49.20 | 2 | 31.5 | 1.5 | 42.1 | 4.5 |
| 3 4 −3 | 1.8503 | 49.20 | 2 | 44.5 | 2.9 | 18.6 | 0.9 |
| 3 4 −4 | 1.8502 | 49.21 | 2 | 31.1 | 1.4 | 41.8 | 4.4 |
| −2 4 1 | 1.8496 | 49.22 | 2 | 45.0 | 3.0 | 18.8 | 0.9 |
| 2 4 −5 | 1.8495 | 49.23 | 2 | 38.0 | 2.1 | 33.1 | 2.8 |
| 1 −4 4 | 1.8469 | 49.30 | 2 | 44.8 | 3.0 | 18.7 | 0.9 |
| 3 −4 1 | 1.8468 | 49.30 | 2 | 38.7 | 2.2 | 33.7 | 2.9 |
| 2 −4 3 | 1.8464 | 49.32 | 2 | 30.9 | 1.4 | 41.7 | 4.4 |
| 0 4 1 | 1.7465 | 52.34 | 2 | 196.5 | 49.7 | 114.1 | 29.8 |
| 3 4 −2 | 1.7461 | 52.35 | 2 | 133.3 | 22.8 | 46.9 | 5.0 |
| 3 4 −5 | 1.7459 | 52.36 | 2 | 195.5 | 49.1 | 113.8 | 29.6 |
| −3 4 1 | 1.7447 | 52.40 | 2 | 134.9 | 23.3 | 47.5 | 5.2 |
| 0 4 −5 | 1.7438 | 52.43 | 2 | 134.0 | 23.0 | 46.9 | 5.0 |
| 3 −4 2 | 1.7423 | 52.48 | 2 | 197.8 | 50.0 | 115.3 | 30.3 |
| 0 6 −3 | 1.6327 | 56.30 | 2 | 69.5 | 5.3 | 72.2 | 10.6 |
| 2 4 0 | 1.6185 | 56.84 | 2 | 74.7 | 6.0 | 35.9 | 2.6 |
| −2 4 2 | 1.6183 | 56.85 | 2 | 74.3 | 5.9 | 35.9 | 2.6 |
| 4 4 −4 | 1.6183 | 56.85 | 2 | 73.4 | 5.7 | 35.5 | 2.5 |
| 2 4 −6 | 1.6175 | 56.88 | 2 | 74.9 | 6.0 | 36.1 | 2.6 |
| −2 2 4 | 1.6170 | 56.90 | 2 | 72.5 | 5.6 | 21.5 | 0.9 |
| −3 2 4 | 1.6169 | 56.90 | 2 | 61.1 | 4.0 | 7.7 | 0.1 |
| 3 2 −6 | 1.6166 | 56.91 | 2 | 79.4 | 6.7 | 22.2 | 1.0 |
| 2 2 −6 | 1.6163 | 56.93 | 2 | 64.0 | 4.4 | 8.3 | 0.1 |
| 5 2 −4 | 1.6162 | 56.93 | 2 | 71.3 | 5.4 | 21.1 | 0.9 |
| 2 2 2 | 1.6162 | 56.93 | 2 | 79.7 | 6.7 | 22.5 | 1.0 |
| 5 2 −3 | 1.6159 | 56.94 | 2 | 60.6 | 3.9 | 7.9 | 0.1 |
| 3 2 1 | 1.6159 | 56.94 | 2 | 63.4 | 4.3 | 8.1 | 0.1 |
| 4 −4 0 | 1.6156 | 56.95 | 2 | 75.7 | 6.1 | 36.7 | 2.7 |
| 2 −4 4 | 1.6150 | 56.97 | 2 | 74.2 | 5.8 | 35.8 | 2.6 |
| −5 2 2 | 1.6147 | 56.99 | 2 | 64.0 | 4.3 | 8.4 | 0.1 |
| 2 −2 4 | 1.6141 | 57.01 | 2 | 60.9 | 3.9 | 7.5 | 0.1 |
| −5 2 1 | 1.6141 | 57.01 | 2 | 79.7 | 6.7 | 22.3 | 1.0 |
| 3 −2 3 | 1.6136 | 57.03 | 2 | 72.1 | 5.5 | 21.1 | 0.9 |
| 1 6 −3 | 1.5956 | 57.73 | 2 | 11.0 | 0.1 | 42.3 | 3.5 |
| 0 6 −2 | 1.5955 | 57.74 | 2 | 9.9 | 0.1 | 57.0 | 6.4 |
| 1 6 −4 | 1.5952 | 57.75 | 2 | 9.9 | 0.1 | 56.9 | 6.3 |
| 1 −6 2 | 1.5948 | 57.77 | 2 | 11.3 | 0.1 | 42.7 | 3.6 |
| 0 6 −4 | 1.5945 | 57.78 | 2 | 11.2 | 0.1 | 42.5 | 3.5 |
| 1 −6 3 | 1.5942 | 57.79 | 2 | 10.0 | 0.1 | 57.3 | 6.4 |
| 1 4 1 | 1.5819 | 58.28 | 2 | 28.9 | 0.8 | 42.0 | 3.4 |
| −1 4 2 | 1.5819 | 58.28 | 2 | 31.1 | 1.0 | 45.1 | 3.9 |
| 4 4 −5 | 1.5815 | 58.29 | 2 | 30.7 | 0.9 | 44.3 | 3.8 |
| 3 4 −6 | 1.5813 | 58.31 | 2 | 28.6 | 0.8 | 41.7 | 3.4 |
| 4 −4 1 | 1.5783 | 58.43 | 2 | 29.1 | 0.8 | 42.5 | 3.5 |
| 3 −4 3 | 1.5780 | 58.44 | 2 | 31.2 | 1.0 | 45.4 | 4.0 |
| −1 2 4 | 1.5461 | 59.77 | 2 | 71.7 | 4.9 | 80.6 | 12.0 |
| 4 2 −6 | 1.5459 | 59.78 | 2 | 69.9 | 4.6 | 77.9 | 11.3 |
| 1 2 3 | 1.5456 | 59.78 | 2 | 70.5 | 4.7 | 78.6 | 11.5 |
| 5 2 −5 | 1.5456 | 59.79 | 2 | 70.7 | 4.8 | 79.6 | 11.7 |
| 1 2 −6 | 1.5450 | 59.81 | 2 | 33.5 | 1.1 | 38.8 | 2.8 |
| 4 2 0 | 1.5448 | 59.82 | 2 | 33.3 | 1.1 | 38.6 | 2.8 |
| −5 2 3 | 1.5446 | 59.83 | 2 | 33.6 | 1.1 | 38.8 | 2.8 |
| 1 −2 5 | 1.5439 | 59.86 | 2 | 32.3 | 1.0 | 37.9 | 2.7 |
| 5 −2 0 | 1.5429 | 59.90 | 2 | 70.3 | 4.7 | 78.5 | 11.4 |
| 4 −2 2 | 1.5427 | 59.91 | 2 | 71.9 | 4.9 | 81.0 | 12.1 |
| 2 6 −3 | 1.4967 | 61.95 | 2 | 57.0 | 2.9 | 4.6 | 0.0 |
| 0 6 −1 | 1.4966 | 61.95 | 2 | 60.3 | 3.2 | 20.9 | 0.8 |
| 2 6 −5 | 1.4962 | 61.97 | 2 | 59.8 | 3.1 | 20.7 | 0.8 |
| 2 −6 1 | 1.4954 | 62.01 | 2 | 57.7 | 2.9 | 4.6 | 0.0 |
| 0 6 −5 | 1.4949 | 62.03 | 2 | 57.7 | 2.9 | 4.9 | 0.0 |
| 2 −6 3 | 1.4943 | 62.06 | 2 | 60.3 | 3.2 | 20.7 | 0.7 |
| 0 4 2 | 1.4851 | 62.49 | 2 | 39.7 | 1.4 | 66.7 | 7.7 |
| 4 4 −6 | 1.4847 | 62.51 | 2 | 39.1 | 1.3 | 65.7 | 7.5 |
| 4 −4 2 | 1.4814 | 62.66 | 2 | 39.5 | 1.3 | 66.5 | 7.6 |
| 3 0 −6 | 1.4368 | 64.84 | 2 | 178.0 | 25.2 | 140.0 | 32.2 |
| 6 0 −3 | 1.4352 | 64.92 | 2 | 176.7 | 24.8 | 139.0 | 31.7 |
| 3 0 3 | 1.4349 | 64.93 | 2 | 177.9 | 25.1 | 140.0 | 32.2 |
| 0 2 4 | 1.4282 | 65.28 | 2 | 74.0 | 4.3 | 26.5 | 1.1 |
| 5 2 −6 | 1.4281 | 65.28 | 2 | 73.5 | 4.2 | 26.4 | 1.1 |
| 5 −2 1 | 1.4253 | 65.43 | 2 | 74.3 | 4.3 | 27.0 | 1.2 |
| 1 6 −1 | 1.4141 | 66.01 | 2 | 64.6 | 3.2 | 32.5 | 1.7 |
| 3 6 −5 | 1.4137 | 66.03 | 2 | 68.1 | 3.6 | 32.3 | 1.7 |
| 1 −6 0 | 1.4137 | 66.03 | 2 | 69.3 | 3.7 | 33.0 | 1.7 |
| 2 6 −6 | 1.4131 | 66.06 | 2 | 64.4 | 3.2 | 32.3 | 1.7 |
| 3 −6 2 | 1.4115 | 66.15 | 2 | 64.8 | 3.2 | 32.2 | 1.7 |
| 2 −6 4 | 1.4113 | 66.16 | 2 | 69.3 | 3.7 | 32.9 | 1.7 |
| 0 6 0 | 1.3659 | 68.66 | 2 | 61.3 | 2.6 | 80.2 | 9.8 |
| 3 6 −3 | 1.3659 | 68.66 | 2 | 77.5 | 4.2 | 108.6 | 17.9 |
| 3 6 −6 | 1.3654 | 68.69 | 2 | 60.4 | 2.6 | 79.1 | 9.5 |
| 3 −6 0 | 1.3646 | 68.74 | 2 | 78.8 | 4.4 | 110.7 | 18.6 |
| 0 6 −6 | 1.3640 | 68.77 | 2 | 78.5 | 4.3 | 110.4 | 18.5 |
| 3 −6 3 | 1.3631 | 68.82 | 2 | 61.5 | 2.7 | 80.7 | 9.9 |
| −1 4 3 | 1.3570 | 69.18 | 2 | 66.0 | 3.0 | 36.1 | 2.0 |
| 1 4 2 | 1.3568 | 69.18 | 2 | 63.1 | 2.8 | 34.8 | 1.8 |
| 5 4 −6 | 1.3566 | 69.20 | 2 | 64.8 | 2.9 | 35.4 | 1.9 |
| 4 4 −7 | 1.3565 | 69.20 | 2 | 62.8 | 2.7 | 34.6 | 1.8 |
| 5 −4 1 | 1.3538 | 69.36 | 2 | 63.7 | 2.8 | 35.5 | 1.9 |
| 4 −4 3 | 1.3536 | 69.37 | 2 | 66.2 | 3.0 | 36.3 | 2.0 |

### Limits

As a test, six supercells were drawn from the harmonic phonons' own distribution of displacements, with zero-point motion. This is the rms force that the harmonic constants miss in them, as a share of the whole, at the first of 100, 300 and 600 K where it passes 40%. A large share need not shift an element's mean frequency much.

| T (K) | All atoms of S45 | Li | F | Na | Si | Ti |
| --- | --- | --- | --- | --- | --- | --- |
| 300 | 29% | 55% | 30% | 40% | 22% | 22% |
| 600 | 41% | 67% | 42% | 57% | 27% | 28% |

Texture, absorption, anomalous scattering and diffuse scattering are left out. In S45 41% of the rms force at 600 K isn't harmonic, so its values at that temperature and above are rough. For Li in S45 55% of the rms force isn't harmonic at 300 K, so that element's motion is rough from there. No separate long-range electric term is added to the phonons, so the splitting of longitudinal from transverse optical modes is missing at Γ and rough near it.

## Local structure and the atoms' vibrations of polymorph S45

The phonons here are calculated in the learned interatomic potential that was used for the structure search.

Total scattering and X-ray absorption fine structure see distances between atoms, blurred by vibration. Neighbours tend to move together, so the blur is less than their separate motions would give. For two atoms joined by the unit vector d, the mean square relative displacement is σ² = d·U₁·d + d·U₂·d − 2⟨(d·u₁)(d·u₂)⟩, where U is an atom's own mean square displacement and the last term is summed over all the phonons with their phases.

### Polymorph S45

The phonons are the learned potential's, from a supercell of 648 atoms and a mesh of 6×6×6 wave vectors. Distances are those of its static structure, with no thermal expansion.

#### Near contacts

Each row is a set of contacts that symmetry makes equal, in the first shell of its two elements. Two elements are listed if their shortest distance is within 1.25 times the larger of their nearest-neighbour distances. A shell ends at the widest gap in their distances that begins within 1.35 times the shortest. σ² is in Å². The last column is the share of the two atoms' separate motion at 300 K that their moving together removes.

| Pair | Length (Å) | In the primitive cell | σ² at 20 K | σ² at 100 K | σ² at 200 K | σ² at 300 K | σ² at 450 K | σ² at 600 K | Correlation |
| --- | --- | --- | --- | --- | --- | --- | --- | --- | --- |
| Li–F | 1.967 | 1 | 0.0100 | 0.0105 | 0.0128 | 0.0164 | 0.0226 | 0.0291 | 45% |
| Li–F | 1.968 | 1 | 0.0100 | 0.0104 | 0.0128 | 0.0164 | 0.0225 | 0.0290 | 48% |
| Li–F | 1.977 | 1 | 0.0104 | 0.0109 | 0.0136 | 0.0175 | 0.0241 | 0.0312 | 50% |
| Li–F | 1.994 | 1 | 0.0107 | 0.0114 | 0.0144 | 0.0187 | 0.0260 | 0.0337 | 47% |
| Li–F | 1.995 | 1 | 0.0108 | 0.0114 | 0.0145 | 0.0188 | 0.0261 | 0.0338 | 46% |
| Li–F | 2.000 | 1 | 0.0110 | 0.0118 | 0.0150 | 0.0196 | 0.0274 | 0.0355 | 41% |
| Li–F | 2.001 | 1 | 0.0112 | 0.0120 | 0.0155 | 0.0203 | 0.0283 | 0.0367 | 38% |
| Li–F | 2.003 | 1 | 0.0109 | 0.0117 | 0.0150 | 0.0196 | 0.0273 | 0.0354 | 38% |
| Li–F | 2.005 | 1 | 0.0112 | 0.0120 | 0.0155 | 0.0203 | 0.0283 | 0.0368 | 39% |
| Li–F | 2.006 | 1 | 0.0112 | 0.0120 | 0.0155 | 0.0203 | 0.0283 | 0.0368 | 37% |
| Li–F | 2.006 | 1 | 0.0112 | 0.0120 | 0.0155 | 0.0203 | 0.0284 | 0.0369 | 41% |
| Li–F | 2.012 | 1 | 0.0116 | 0.0124 | 0.0162 | 0.0214 | 0.0300 | 0.0390 | 43% |
| Li–F | 2.051 | 1 | 0.0116 | 0.0129 | 0.0173 | 0.0230 | 0.0324 | 0.0422 | 43% |
| Li–F | 2.060 | 1 | 0.0117 | 0.0132 | 0.0179 | 0.0239 | 0.0337 | 0.0439 | 29% |
| Li–F | 2.060 | 1 | 0.0117 | 0.0132 | 0.0179 | 0.0239 | 0.0338 | 0.0441 | 30% |
| Li–F | 2.062 | 1 | 0.0120 | 0.0135 | 0.0183 | 0.0244 | 0.0346 | 0.0451 | 35% |
| Li–F | 2.068 | 1 | 0.0116 | 0.0131 | 0.0176 | 0.0235 | 0.0332 | 0.0433 | 33% |
| Li–F | 2.072 | 1 | 0.0116 | 0.0132 | 0.0179 | 0.0240 | 0.0339 | 0.0441 | 37% |
| Li–F | 2.072 | 1 | 0.0123 | 0.0139 | 0.0190 | 0.0256 | 0.0363 | 0.0474 | 31% |
| Li–F | 2.075 | 1 | 0.0130 | 0.0148 | 0.0207 | 0.0280 | 0.0399 | 0.0522 | 30% |
| Li–F | 2.075 | 1 | 0.0131 | 0.0149 | 0.0207 | 0.0281 | 0.0400 | 0.0523 | 27% |
| Li–F | 2.075 | 1 | 0.0122 | 0.0139 | 0.0191 | 0.0257 | 0.0364 | 0.0475 | 33% |
| Li–F | 2.077 | 1 | 0.0129 | 0.0148 | 0.0206 | 0.0280 | 0.0399 | 0.0521 | 32% |
| Li–F | 2.083 | 1 | 0.0119 | 0.0136 | 0.0187 | 0.0251 | 0.0356 | 0.0465 | 35% |
| Li–F | 2.091 | 1 | 0.0133 | 0.0154 | 0.0217 | 0.0296 | 0.0422 | 0.0553 | 32% |
| Li–F | 2.092 | 1 | 0.0122 | 0.0142 | 0.0197 | 0.0266 | 0.0378 | 0.0494 | 29% |
| Li–F | 2.094 | 1 | 0.0122 | 0.0139 | 0.0192 | 0.0258 | 0.0366 | 0.0479 | 29% |
| Li–F | 2.096 | 1 | 0.0124 | 0.0143 | 0.0199 | 0.0270 | 0.0383 | 0.0501 | 25% |
| Li–F | 2.096 | 1 | 0.0132 | 0.0154 | 0.0217 | 0.0296 | 0.0423 | 0.0554 | 28% |
| Li–F | 2.097 | 1 | 0.0131 | 0.0153 | 0.0216 | 0.0294 | 0.0421 | 0.0551 | 25% |
| Li–F | 2.097 | 1 | 0.0124 | 0.0143 | 0.0199 | 0.0269 | 0.0383 | 0.0500 | 26% |
| Li–F | 2.105 | 1 | 0.0132 | 0.0155 | 0.0221 | 0.0301 | 0.0431 | 0.0564 | 23% |
| Li–F | 2.113 | 1 | 0.0128 | 0.0149 | 0.0211 | 0.0286 | 0.0409 | 0.0535 | 29% |
| Li–F | 2.115 | 1 | 0.0128 | 0.0149 | 0.0210 | 0.0286 | 0.0408 | 0.0533 | 22% |
| Li–F | 2.119 | 1 | 0.0137 | 0.0162 | 0.0233 | 0.0320 | 0.0458 | 0.0601 | 21% |
| Li–F | 2.138 | 1 | 0.0143 | 0.0173 | 0.0255 | 0.0352 | 0.0506 | 0.0665 | 23% |
| Na–F | 2.180 | 1 | 0.0050 | 0.0054 | 0.0069 | 0.0089 | 0.0124 | 0.0160 | 67% |
| Na–F | 2.181 | 1 | 0.0051 | 0.0054 | 0.0069 | 0.0090 | 0.0124 | 0.0161 | 66% |
| Na–F | 2.183 | 1 | 0.0050 | 0.0054 | 0.0070 | 0.0092 | 0.0128 | 0.0166 | 70% |
| Na–F | 2.184 | 1 | 0.0050 | 0.0054 | 0.0071 | 0.0092 | 0.0129 | 0.0167 | 68% |
| Na–F | 2.185 | 1 | 0.0051 | 0.0054 | 0.0071 | 0.0093 | 0.0130 | 0.0169 | 64% |
| Na–F | 2.185 | 1 | 0.0051 | 0.0055 | 0.0070 | 0.0092 | 0.0127 | 0.0165 | 70% |
| Na–F | 2.197 | 1 | 0.0051 | 0.0056 | 0.0074 | 0.0097 | 0.0136 | 0.0176 | 68% |
| Na–F | 2.201 | 1 | 0.0052 | 0.0057 | 0.0075 | 0.0099 | 0.0138 | 0.0180 | 62% |
| Na–F | 2.202 | 1 | 0.0052 | 0.0057 | 0.0075 | 0.0100 | 0.0140 | 0.0181 | 63% |
| Na–F | 2.203 | 1 | 0.0052 | 0.0057 | 0.0075 | 0.0099 | 0.0139 | 0.0180 | 62% |
| Na–F | 2.205 | 1 | 0.0052 | 0.0057 | 0.0076 | 0.0100 | 0.0141 | 0.0183 | 66% |
| Na–F | 2.206 | 1 | 0.0053 | 0.0057 | 0.0076 | 0.0101 | 0.0141 | 0.0184 | 63% |
| Na–F | 2.245 | 1 | 0.0057 | 0.0064 | 0.0087 | 0.0117 | 0.0165 | 0.0215 | 62% |
| Na–F | 2.246 | 1 | 0.0057 | 0.0064 | 0.0087 | 0.0117 | 0.0165 | 0.0215 | 59% |
| Na–F | 2.249 | 1 | 0.0058 | 0.0065 | 0.0089 | 0.0120 | 0.0170 | 0.0222 | 58% |
| Na–F | 2.263 | 1 | 0.0061 | 0.0068 | 0.0093 | 0.0125 | 0.0178 | 0.0232 | 62% |
| Na–F | 2.264 | 1 | 0.0061 | 0.0068 | 0.0093 | 0.0125 | 0.0178 | 0.0232 | 57% |
| Na–F | 2.265 | 1 | 0.0060 | 0.0069 | 0.0096 | 0.0131 | 0.0186 | 0.0243 | 57% |
| Na–F | 2.265 | 1 | 0.0060 | 0.0068 | 0.0096 | 0.0130 | 0.0185 | 0.0242 | 60% |
| Na–F | 2.265 | 1 | 0.0059 | 0.0067 | 0.0093 | 0.0126 | 0.0179 | 0.0234 | 54% |
| Na–F | 2.267 | 1 | 0.0061 | 0.0069 | 0.0095 | 0.0128 | 0.0182 | 0.0238 | 57% |
| Na–F | 2.270 | 1 | 0.0060 | 0.0069 | 0.0097 | 0.0131 | 0.0186 | 0.0243 | 56% |
| Na–F | 2.272 | 1 | 0.0060 | 0.0069 | 0.0097 | 0.0131 | 0.0186 | 0.0244 | 54% |
| Na–F | 2.272 | 1 | 0.0060 | 0.0069 | 0.0097 | 0.0132 | 0.0188 | 0.0245 | 60% |
| Na–F | 2.300 | 1 | 0.0067 | 0.0075 | 0.0106 | 0.0143 | 0.0205 | 0.0268 | 51% |
| Na–F | 2.308 | 1 | 0.0068 | 0.0077 | 0.0108 | 0.0148 | 0.0211 | 0.0276 | 48% |
| Na–F | 2.316 | 1 | 0.0070 | 0.0080 | 0.0113 | 0.0155 | 0.0222 | 0.0292 | 52% |
| Na–F | 2.349 | 1 | 0.0074 | 0.0087 | 0.0127 | 0.0175 | 0.0252 | 0.0331 | 47% |
| Na–F | 2.357 | 1 | 0.0076 | 0.0089 | 0.0131 | 0.0181 | 0.0261 | 0.0343 | 41% |
| Na–F | 2.359 | 1 | 0.0076 | 0.0089 | 0.0131 | 0.0182 | 0.0263 | 0.0345 | 41% |
| Na–F | 2.361 | 1 | 0.0076 | 0.0090 | 0.0133 | 0.0184 | 0.0265 | 0.0349 | 47% |
| Na–F | 2.364 | 1 | 0.0077 | 0.0091 | 0.0134 | 0.0186 | 0.0268 | 0.0353 | 40% |
| Na–F | 2.365 | 1 | 0.0077 | 0.0092 | 0.0136 | 0.0189 | 0.0273 | 0.0360 | 39% |
| Na–F | 2.366 | 1 | 0.0077 | 0.0092 | 0.0135 | 0.0188 | 0.0272 | 0.0357 | 46% |
| Na–F | 2.368 | 1 | 0.0078 | 0.0093 | 0.0138 | 0.0192 | 0.0277 | 0.0365 | 40% |
| Na–F | 2.369 | 1 | 0.0077 | 0.0092 | 0.0136 | 0.0189 | 0.0273 | 0.0359 | 38% |
| Si–F | 1.680 | 1 | 0.0022 | 0.0022 | 0.0023 | 0.0025 | 0.0029 | 0.0035 | 88% |
| Si–F | 1.681 | 1 | 0.0022 | 0.0022 | 0.0023 | 0.0025 | 0.0030 | 0.0035 | 87% |
| Si–F | 1.681 | 1 | 0.0022 | 0.0022 | 0.0023 | 0.0025 | 0.0029 | 0.0035 | 89% |
| Si–F | 1.681 | 1 | 0.0022 | 0.0022 | 0.0023 | 0.0025 | 0.0029 | 0.0035 | 88% |
| Si–F | 1.681 | 1 | 0.0022 | 0.0022 | 0.0023 | 0.0025 | 0.0029 | 0.0035 | 89% |
| Si–F | 1.681 | 1 | 0.0022 | 0.0022 | 0.0023 | 0.0025 | 0.0029 | 0.0035 | 87% |
| Si–F | 1.681 | 1 | 0.0022 | 0.0022 | 0.0023 | 0.0025 | 0.0029 | 0.0035 | 89% |
| Si–F | 1.682 | 1 | 0.0022 | 0.0022 | 0.0023 | 0.0025 | 0.0030 | 0.0035 | 87% |
| Si–F | 1.682 | 1 | 0.0022 | 0.0022 | 0.0023 | 0.0025 | 0.0029 | 0.0035 | 88% |
| Si–F | 1.685 | 1 | 0.0022 | 0.0022 | 0.0023 | 0.0026 | 0.0030 | 0.0037 | 86% |
| Si–F | 1.687 | 1 | 0.0022 | 0.0023 | 0.0023 | 0.0026 | 0.0031 | 0.0037 | 89% |
| Si–F | 1.687 | 1 | 0.0022 | 0.0022 | 0.0023 | 0.0025 | 0.0030 | 0.0036 | 88% |
| Si–F | 1.688 | 1 | 0.0022 | 0.0023 | 0.0023 | 0.0026 | 0.0031 | 0.0037 | 86% |
| Si–F | 1.688 | 1 | 0.0022 | 0.0023 | 0.0023 | 0.0026 | 0.0031 | 0.0037 | 87% |
| Si–F | 1.688 | 1 | 0.0022 | 0.0023 | 0.0023 | 0.0026 | 0.0030 | 0.0037 | 89% |
| Si–F | 1.688 | 1 | 0.0022 | 0.0022 | 0.0023 | 0.0025 | 0.0030 | 0.0036 | 89% |
| Si–F | 1.689 | 1 | 0.0022 | 0.0023 | 0.0024 | 0.0026 | 0.0031 | 0.0037 | 87% |
| Si–F | 1.689 | 1 | 0.0022 | 0.0023 | 0.0023 | 0.0025 | 0.0030 | 0.0036 | 86% |
| Ti–F | 1.851 | 1 | 0.0022 | 0.0022 | 0.0023 | 0.0026 | 0.0032 | 0.0040 | 87% |
| Ti–F | 1.852 | 1 | 0.0022 | 0.0022 | 0.0023 | 0.0026 | 0.0032 | 0.0040 | 88% |
| Ti–F | 1.853 | 1 | 0.0022 | 0.0022 | 0.0023 | 0.0026 | 0.0032 | 0.0040 | 89% |
| Ti–F | 1.859 | 1 | 0.0022 | 0.0022 | 0.0024 | 0.0027 | 0.0033 | 0.0040 | 87% |
| Ti–F | 1.860 | 1 | 0.0022 | 0.0022 | 0.0024 | 0.0027 | 0.0033 | 0.0041 | 86% |
| Ti–F | 1.860 | 1 | 0.0022 | 0.0022 | 0.0024 | 0.0027 | 0.0033 | 0.0041 | 89% |
| Ti–F | 1.861 | 1 | 0.0022 | 0.0022 | 0.0024 | 0.0027 | 0.0033 | 0.0041 | 89% |
| Ti–F | 1.861 | 1 | 0.0022 | 0.0022 | 0.0024 | 0.0027 | 0.0033 | 0.0041 | 87% |
| Ti–F | 1.861 | 1 | 0.0022 | 0.0022 | 0.0024 | 0.0027 | 0.0033 | 0.0041 | 87% |
| Ti–F | 1.861 | 1 | 0.0022 | 0.0022 | 0.0024 | 0.0027 | 0.0033 | 0.0041 | 87% |
| Ti–F | 1.861 | 1 | 0.0022 | 0.0022 | 0.0024 | 0.0027 | 0.0033 | 0.0040 | 87% |
| Ti–F | 1.863 | 1 | 0.0022 | 0.0023 | 0.0024 | 0.0027 | 0.0034 | 0.0041 | 89% |
| Ti–F | 1.863 | 1 | 0.0022 | 0.0023 | 0.0024 | 0.0027 | 0.0034 | 0.0042 | 86% |
| Ti–F | 1.863 | 1 | 0.0022 | 0.0022 | 0.0024 | 0.0027 | 0.0033 | 0.0040 | 89% |
| Ti–F | 1.864 | 1 | 0.0022 | 0.0023 | 0.0024 | 0.0027 | 0.0034 | 0.0042 | 87% |
| Ti–F | 1.864 | 1 | 0.0022 | 0.0023 | 0.0024 | 0.0027 | 0.0034 | 0.0042 | 89% |
| Ti–F | 1.866 | 1 | 0.0022 | 0.0023 | 0.0024 | 0.0027 | 0.0034 | 0.0041 | 87% |
| Ti–F | 1.867 | 1 | 0.0022 | 0.0023 | 0.0024 | 0.0027 | 0.0034 | 0.0041 | 86% |

Where a shell is narrow, a measurement sees its thermal σ² and the static variance of its lengths added together. By kind, and split at any gap of over 0.2 Å, these are:

| Pair | Contacts in the primitive cell | Mean length (Å) | Static variance (Å²) | Thermal σ² at 20 K (Å²) | At 300 K | Range of lengths (Å) | Range of σ² at 300 K |
| --- | --- | --- | --- | --- | --- | --- | --- |
| Li–F | 36 | 2.056 | 0.0023 | 0.0120 | 0.0245 | 1.967 to 2.138 | 0.0164 to 0.0352 |
| Na–F | 36 | 2.268 | 0.0043 | 0.0062 | 0.0132 | 2.180 to 2.369 | 0.0089 to 0.0192 |
| Si–F | 18 | 1.684 | 0.0000 | 0.0022 | 0.0025 | 1.680 to 1.689 | 0.0025 to 0.0026 |
| Ti–F | 18 | 1.861 | 0.0000 | 0.0022 | 0.0027 | 1.851 to 1.867 | 0.0026 to 0.0027 |

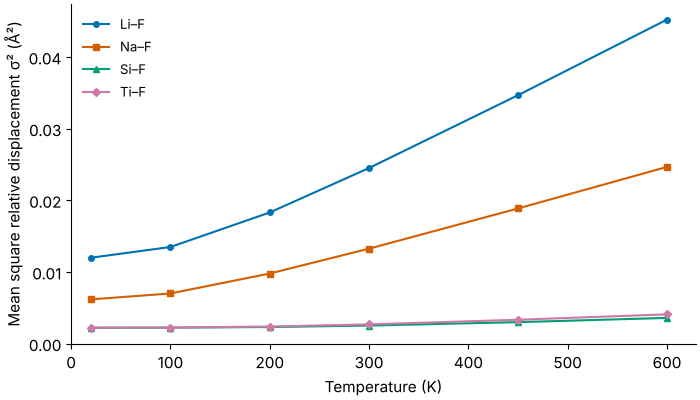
The mean σ² of each kind of near contact in S45. A stiff bond has a small value that rises slowly.

#### Pair distribution

Every pair within 13.5 Å adds a Gaussian of variance σ² at its distance. With ρᵢⱼ(r) the pairs of two elements per Å and per atom, each counted from both of its atoms, ρ the atoms per Å³ and w an element's weight, G(r) = Σ wᵢ·wⱼ·ρᵢⱼ(r)/(⟨w⟩²·r) − 4πr·ρ. Here ρ = 1/11.427. For X-rays w is taken as the atomic number, and for neutrons it is the natural element's scattering length in pymatgen's table. That length is negative for Li and Ti, whose pairs with the other elements give negative peaks. At 300 K, in 1/Å²:

| r (Å) | X-rays | neutrons |
| --- | --- | --- |
| 1.20 | −1.32 | −1.32 |
| 1.30 | −1.43 | −1.43 |
| 1.40 | −1.54 | −1.54 |
| 1.50 | −1.64 | −1.65 |
| 1.60 | −0.64 | −0.60 |
| 1.70 | 2.33 | 2.34 |
| 1.80 | 1.60 | −3.78 |
| 1.90 | 2.64 | −5.28 |
| 2.00 | −1.36 | −3.08 |
| 2.10 | −0.86 | −2.08 |
| 2.20 | 0.06 | −0.16 |
| 2.30 | 0.90 | 2.72 |
| 2.40 | 0.83 | 3.92 |
| 2.50 | −0.60 | 1.62 |
| 2.60 | −0.91 | 1.39 |
| 2.70 | −1.00 | 1.36 |
| 2.80 | −1.33 | 0.55 |
| 2.90 | −0.98 | 1.08 |
| 3.00 | −0.28 | 2.33 |
| 3.10 | 0.26 | 2.98 |
| 3.20 | 0.32 | 2.21 |
| 3.30 | −0.10 | 1.10 |
| 3.40 | −0.61 | −0.15 |
| 3.50 | −0.53 | −1.86 |
| 3.60 | 0.65 | −1.92 |
| 3.70 | 1.16 | −1.36 |
| 3.80 | −0.09 | −2.31 |
| 3.90 | −1.08 | −2.60 |
| 4.00 | −1.09 | −2.04 |
| 4.10 | −0.78 | −1.66 |
| 4.20 | −0.72 | −1.71 |
| 4.30 | −0.75 | −1.88 |
| 4.40 | −0.35 | −1.67 |
| 4.50 | 0.23 | −1.13 |
| 4.60 | 0.53 | −0.30 |
| 4.70 | 0.98 | 1.24 |
| 4.80 | 1.81 | 3.11 |
| 4.90 | 2.11 | 4.20 |
| 5.00 | 1.23 | 4.01 |
| 5.10 | 0.02 | 3.02 |
| 5.20 | −0.56 | 1.87 |
| 5.30 | −0.27 | 1.08 |
| 5.40 | 0.83 | 0.79 |
| 5.50 | 1.66 | 0.53 |
| 5.60 | 1.16 | −0.20 |
| 5.70 | 0.27 | −1.30 |
| 5.80 | 0.08 | −2.15 |
| 5.90 | 0.28 | −2.23 |
| 6.00 | 0.18 | −1.77 |
| 6.10 | −0.49 | −1.47 |
| 6.20 | −1.37 | −1.64 |
| 6.30 | −1.85 | −1.92 |
| 6.40 | −1.82 | −1.87 |
| 6.50 | −1.46 | −1.37 |
| 6.60 | −0.87 | −0.69 |
| 6.70 | −0.25 | −0.14 |
| 6.80 | −0.04 | 0.18 |
| 6.90 | −0.18 | 0.41 |
| 7.00 | −0.02 | 0.86 |
| 7.10 | 0.79 | 1.51 |
| 7.20 | 1.85 | 2.08 |
| 7.30 | 2.52 | 2.32 |
| 7.40 | 2.42 | 2.26 |
| 7.50 | 1.67 | 2.16 |
| 7.60 | 0.81 | 2.10 |
| 7.70 | −0.04 | 1.68 |
| 7.80 | −1.03 | 0.64 |
| 7.90 | −2.11 | −0.81 |
| 8.00 | −2.93 | −2.29 |

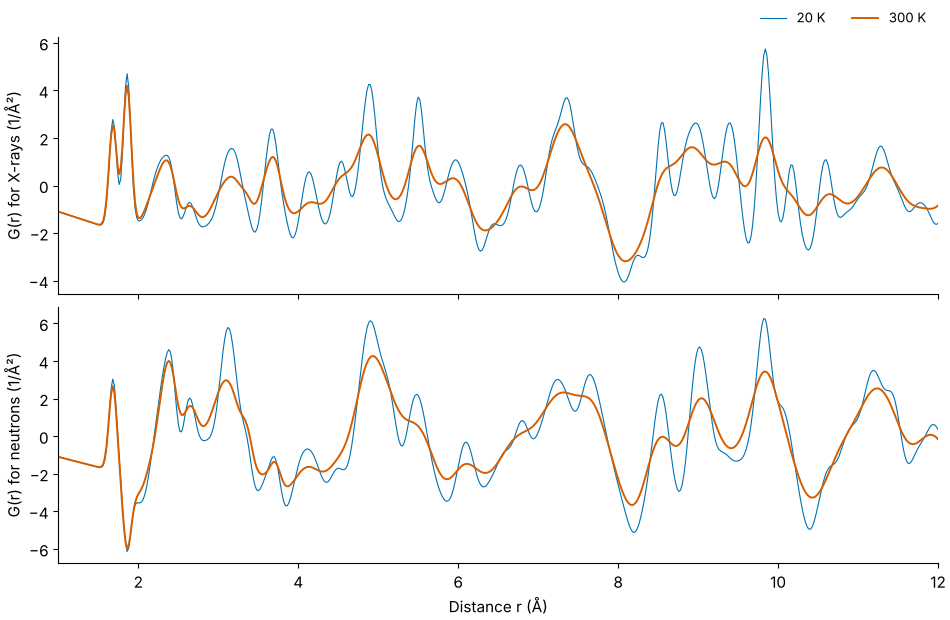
The reduced pair distribution function of S45 at 20 and 300 K, weighted for X-rays and for neutrons. The peaks' widths come from harmonic vibration alone, with no instrument's blur.

#### Kinetic energies and isotopes

An atom's kinetic energy K is half of its share of every mode's energy, and its mean force constant is its mass times its mean square angular frequency. K exceeds the classical 3kT/2 by an amount that, when hot, goes as the force constant over the mass, so among one element's sites the stiffest draws the heavy isotopes most. Modes too soft to count elsewhere are given their classical energy here. For a nominal isotope one unit heavier than the element's mean mass m, whether or not it has one, ln β = (K/kT − 3/2)/(m + 1), to first order in the mass. For the first site below at 300 K that is (45.757/25.852 − 1.5)/(6.94 + 1) = 34.00×10⁻³. Between two phases at equilibrium the difference of their 1000 ln β is the vibrational part of the fractionation, per thousand. In the heaviest elements the nucleus's size matters more.

| Element | Atoms | Nearest neighbour (Å) | K at 20 K (meV) | K at 300 K | K at 600 K | Force constant (N/m) | 1000 ln β at 300 K | At 600 K |
| --- | --- | --- | --- | --- | --- | --- | --- | --- |
| Li | 1 | 1.994 | 27.955 | 45.757 | 81.187 | 41 | 34.00 | 8.85 |
| Li | 1 | 1.995 | 28.134 | 45.831 | 81.226 | 41 | 34.36 | 8.94 |
| Li | 1 | 2.003 | 27.711 | 45.652 | 81.132 | 40 | 33.49 | 8.71 |
| Li | 1 | 1.967 | 28.826 | 46.186 | 81.414 | 43 | 36.09 | 9.40 |
| Li | 1 | 1.977 | 28.622 | 46.082 | 81.359 | 42 | 35.58 | 9.26 |
| Li | 1 | 1.968 | 29.094 | 46.306 | 81.478 | 44 | 36.68 | 9.55 |
| F | 1 | 1.688 | 33.068 | 50.028 | 83.635 | 189 | 21.76 | 5.88 |
| F | 1 | 1.688 | 33.090 | 50.044 | 83.644 | 189 | 21.79 | 5.89 |
| F | 1 | 1.688 | 33.115 | 50.065 | 83.657 | 189 | 21.83 | 5.90 |
| F | 1 | 1.688 | 33.523 | 50.227 | 83.742 | 192 | 22.14 | 5.98 |
| F | 1 | 1.689 | 33.203 | 50.111 | 83.682 | 190 | 21.92 | 5.92 |
| F | 1 | 1.685 | 33.057 | 50.084 | 83.674 | 190 | 21.87 | 5.92 |
| F | 1 | 1.681 | 34.093 | 50.644 | 83.992 | 200 | 22.95 | 6.22 |
| F | 1 | 1.680 | 33.870 | 50.528 | 83.929 | 198 | 22.73 | 6.16 |
| F | 1 | 1.681 | 34.178 | 50.686 | 84.015 | 201 | 23.03 | 6.25 |
| F | 1 | 1.861 | 27.902 | 47.001 | 81.938 | 135 | 15.91 | 4.24 |
| F | 1 | 1.861 | 27.881 | 47.006 | 81.942 | 135 | 15.91 | 4.24 |
| F | 1 | 1.860 | 27.870 | 46.998 | 81.938 | 135 | 15.90 | 4.24 |
| F | 1 | 1.867 | 28.338 | 47.125 | 81.997 | 137 | 16.14 | 4.29 |
| F | 1 | 1.866 | 28.021 | 47.023 | 81.945 | 135 | 15.95 | 4.24 |
| F | 1 | 1.863 | 27.788 | 46.935 | 81.900 | 134 | 15.78 | 4.20 |
| F | 1 | 1.682 | 33.928 | 50.533 | 83.928 | 198 | 22.74 | 6.16 |
| F | 1 | 1.681 | 33.933 | 50.554 | 83.942 | 198 | 22.78 | 6.18 |
| F | 1 | 1.681 | 33.977 | 50.573 | 83.953 | 199 | 22.81 | 6.19 |
| F | 1 | 1.863 | 28.047 | 47.239 | 82.075 | 140 | 16.37 | 4.37 |
| F | 1 | 1.864 | 28.045 | 47.233 | 82.071 | 139 | 16.35 | 4.37 |
| F | 1 | 1.864 | 28.028 | 47.217 | 82.062 | 139 | 16.32 | 4.36 |
| F | 1 | 1.687 | 33.126 | 50.082 | 83.669 | 190 | 21.86 | 5.91 |
| F | 1 | 1.687 | 33.368 | 50.164 | 83.711 | 191 | 22.02 | 5.95 |
| F | 1 | 1.689 | 33.539 | 50.214 | 83.733 | 192 | 22.12 | 5.97 |
| F | 1 | 1.681 | 33.969 | 50.560 | 83.944 | 199 | 22.79 | 6.18 |
| F | 1 | 1.682 | 34.196 | 50.681 | 84.010 | 201 | 23.02 | 6.24 |
| F | 1 | 1.681 | 33.874 | 50.512 | 83.918 | 198 | 22.70 | 6.15 |
| F | 1 | 1.860 | 27.896 | 47.036 | 81.960 | 136 | 15.97 | 4.26 |
| F | 1 | 1.861 | 27.930 | 47.034 | 81.957 | 136 | 15.97 | 4.26 |
| F | 1 | 1.861 | 27.951 | 47.048 | 81.966 | 136 | 16.00 | 4.26 |
| F | 1 | 1.859 | 27.796 | 46.987 | 81.934 | 135 | 15.88 | 4.23 |
| F | 1 | 1.861 | 28.136 | 47.088 | 81.985 | 137 | 16.07 | 4.28 |
| F | 1 | 1.863 | 28.368 | 47.178 | 82.031 | 138 | 16.25 | 4.33 |
| F | 1 | 1.851 | 29.248 | 47.865 | 82.428 | 151 | 17.58 | 4.71 |
| F | 1 | 1.852 | 29.267 | 47.855 | 82.420 | 150 | 17.56 | 4.70 |
| F | 1 | 1.853 | 29.198 | 47.827 | 82.405 | 150 | 17.50 | 4.69 |
| Na | 1 | 2.181 | 19.649 | 42.419 | 79.418 | 68 | 5.87 | 1.50 |
| Na | 1 | 2.184 | 19.478 | 42.359 | 79.388 | 67 | 5.77 | 1.48 |
| Na | 1 | 2.180 | 19.576 | 42.398 | 79.408 | 68 | 5.84 | 1.49 |
| Na | 1 | 2.201 | 19.108 | 42.211 | 79.310 | 64 | 5.54 | 1.41 |
| Na | 1 | 2.197 | 19.136 | 42.220 | 79.315 | 65 | 5.55 | 1.42 |
| Na | 1 | 2.202 | 19.088 | 42.207 | 79.308 | 64 | 5.53 | 1.41 |
| Si | 1 | 1.680 | 54.215 | 64.472 | 92.171 | 685 | 34.17 | 9.72 |
| Si | 1 | 1.681 | 54.126 | 64.401 | 92.126 | 683 | 34.08 | 9.69 |
| Si | 1 | 1.681 | 54.180 | 64.439 | 92.150 | 684 | 34.13 | 9.70 |
| Ti | 1 | 1.859 | 34.723 | 51.615 | 84.556 | 549 | 10.16 | 2.77 |
| Ti | 1 | 1.851 | 35.058 | 51.925 | 84.749 | 565 | 10.41 | 2.85 |
| Ti | 1 | 1.860 | 34.669 | 51.575 | 84.531 | 547 | 10.13 | 2.76 |

### Limits

As a test, six supercells were drawn from the harmonic phonons' own distribution of displacements, with zero-point motion. This is the rms force that the harmonic constants miss in them, as a share of the whole, at the first of 100, 300 and 600 K where it passes 40%. A large share need not shift an element's mean frequency much.

| T (K) | All atoms of S45 | Li | F | Na | Si | Ti |
| --- | --- | --- | --- | --- | --- | --- |
| 300 | 29% | 55% | 30% | 40% | 22% | 22% |
| 600 | 41% | 67% | 42% | 57% | 27% | 28% |

The motion is harmonic, so the peaks are symmetric. These values have no error bar of their own. In S45 41% of the rms force at 600 K isn't harmonic, so its values at that temperature and above are rough. For Li in S45 55% of the rms force isn't harmonic at 300 K, so that element's motion is rough from there. No separate long-range electric term is added to the phonons, so the splitting of longitudinal from transverse optical modes is missing at Γ and rough near it.

## Optical properties of Na2Li2TiSiF12 in polymorph S45

It is one ordered structure, in space group P1.

#### Set-up

The cell has 54 atoms, and these vectors in Å, which fix the axes x, y and z and all fractional coordinates: a₁ = (8.5276, -0.0005, -0.0010); a₂ = (-0.0013, 9.6888, -0.0008); a₃ = (-4.2634, -4.8442, 7.3854). The ground state is that of r²SCAN+rVV10 in VASP, at 600 eV on a 3×3×3 mesh, with 360 valence electrons.

```
       N       E                     dE             d eps       ncg     rms          rms(c)
DAV:   1    -0.403165707794E+03   -0.40317E+03   -0.77728E+00 10365   0.186E+01    0.560E+00
DAV:   2    -0.402586792191E+03    0.57892E+00   -0.13885E+00 11745   0.116E+01    0.337E+00
DAV:   3    -0.402566247162E+03    0.20545E-01   -0.16191E-01 12525   0.370E+00    0.225E+00
DAV:   4    -0.402570585624E+03   -0.43385E-02   -0.73578E-02 12300   0.165E+00    0.500E-01
DAV:   5    -0.402567957777E+03    0.26278E-02   -0.13683E-02 11460   0.102E+00    0.253E-01
DAV:   6    -0.402568514595E+03   -0.55682E-03   -0.32436E-03 12060   0.276E-01    0.135E-01
DAV:   7    -0.402568509459E+03    0.51364E-05   -0.24541E-04 11400   0.155E-01    0.961E-02
DAV:   8    -0.402568641326E+03   -0.13187E-03   -0.53553E-05  6735   0.670E-02    0.176E-02
DAV:   9    -0.402568664215E+03   -0.22888E-04   -0.54813E-05  6345   0.632E-02    0.533E-03
DAV:  10    -0.402568672418E+03   -0.82030E-05   -0.99022E-06  4695   0.309E-02
   1 F= -.40256867E+03 E0= -.40256867E+03  d E =-.675210E-25
```

Its density was then held while many empty bands were found on other meshes. ε₂ is the sum of the squared dipoles of all the vertical transitions at each energy, integrated by tetrahedra, and ε₁ follows from it by the Kramers–Kronig relation. This treats electrons and holes as independent, so it has no excitons, no local fields and no transitions that need a phonon. These are the optical run's main settings.

```
ENCUT = 600
NBANDS = 359
ISMEAR = -5
SIGMA = 0.03
METAGGA = R2SCAN
LUSE_VDW = True
BPARAM = 11.95
CPARAM = 0.0093
ICHARG = 11
LOPTICS = True
OMEGAMAX = 120
NEDOS = 12001
CSHIFT = 1e-06
```

#### Convergence

On the 2×2×2 mesh VASP's real part begins with the static tensor:

```
  frequency dependent      REAL DIELECTRIC FUNCTION (independent particle, no local field effects) density-density
     E(ev)        X           Y           Z          XY          YZ          ZX
    0.000000    2.045351    2.031616    2.041512    0.000875   -0.000118   -0.000988
```

On the 3×3×3 mesh VASP's real part begins with the static tensor:

```
  frequency dependent      REAL DIELECTRIC FUNCTION (independent particle, no local field effects) density-density
     E(ev)        X           Y           Z          XY          YZ          ZX
    0.000000    2.055135    2.039219    2.054802    0.000849    0.000936   -0.001354
```

| Mesh | Distinct points | Bands | Complete to (eV) | Least direct gap (eV) | ε₁(0) along x | Along y | Along z | Mean |
| --- | --- | --- | --- | --- | --- | --- | --- | --- |
| 2×2×2 | 8 | 360 | 28.96 | 5.296 | 2.045 | 2.032 | 2.042 | 2.039 |
| 3×3×3 | 14 | 360 | 28.83 | 5.301 | 2.055 | 2.039 | 2.055 | 2.050 |

A run is complete up to its top band's lowest level, measured from the valence top. VASP rounds the number of bands up to suit its processors, so two meshes can have unlike numbers. The finer mesh is the one used from here on. As a check, the static limit was also summed directly from the dipoles at the mesh's points, as ε = 1 + (8π e²/V) Σ w r²/ΔE, where r² is the squared dipole as a mean over x, y and z, with e² = 14.400 eV Å, V = 610.12 Å³ and w each point's weight with its spins. That gives 2.036, against 2.050 from VASP. Up to 26 eV, where both runs are complete, this sum is 1.958 on the coarser mesh and 1.958 on the finer. The table shows how this sum and the oscillator strengths build up with the transitions' energy.

| Up to (eV) | ε₁(0) so far | Electrons' worth of strength |
| --- | --- | --- |
| 6 | 1.039 | 0.58 |
| 7 | 1.199 | 3.43 |
| 8 | 1.222 | 3.99 |
| 9 | 1.300 | 6.60 |
| 10 | 1.398 | 10.58 |
| 11 | 1.439 | 12.54 |
| 12 | 1.471 | 14.39 |
| 13 | 1.506 | 16.81 |
| 14 | 1.542 | 19.74 |
| 16 | 1.612 | 26.76 |
| 18 | 1.691 | 36.94 |
| 20 | 1.786 | 52.20 |
| 22 | 1.873 | 69.01 |
| 24 | 1.925 | 81.06 |
| 26 | 1.958 | 90.25 |
| 28 | 1.986 | 99.05 |
| 30 | 2.004 | 105.68 |
| all | 2.036 | 128.72 |

A complete set of bands would give about the cell's 360 electrons, so 231 are missing, all in transitions above 28.83 eV. One electron's strength at the energy ΔE adds (4π e² ħ²/mV)/ΔE² = 2.26 eV²/ΔE² to the static permittivity. So the permittivity here is too low, by at most 231 × 2.26/28.83² = 0.63, and by less as far as those transitions lie higher.

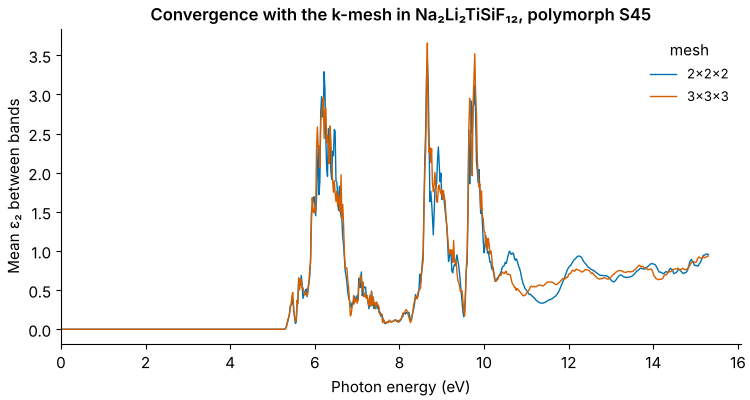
The mean ε₂ of transitions between bands on each k-mesh, as calculated, with no shift and no further smoothing.

#### The gap

The band edges were sought on the finer mesh and in a further run at the held density, at Γ and at the band edges' own points. These are VASP's levels in eV round the gap, where the edges and the least direct gap lie.

```
 k-point     1 :      -0.3333    0.0000    0.3333
  band No.  band energies     occupation
    179      -1.9150      2.00000
    180      -1.8848      2.00000
    181       3.4167      0.00000
    182       3.4212      0.00000
```

So r²SCAN+rVV10 has the valence top at (-0.333, 0, 0.333) and the conduction bottom at (-0.333, 0, 0.333), and its gap is 3.4167 − (-1.8848) = 5.301 eV. The least direct gap is 5.301 eV, at (-0.333, 0, 0.333).

A semilocal functional tends to make gaps too narrow, so the levels were calculated again in the hybrid HSE06. A gap needs fewer k-points than a spectrum does. It was run at 500 eV on a 2×2×2 mesh, with the band edges' own points added at no weight where the mesh lacks them. r²SCAN was run first with the same settings and no rVV10, to give the starting orbitals and a gap to compare with.

```
 k-point     6 :       0.5000    0.0000    0.5000
  band No.  band energies     occupation
    179      -1.9175      2.00000
    180      -1.8768      2.00000
    181       3.4183      0.00000
    182       3.4244      0.00000
```

Its gap is 3.4183 − (-1.8768) = 5.295 eV, and its least direct gap among these few points 5.295 eV. The hybrid then took these settings and cycles.

```
ENCUT = 500
NBANDS = 200
GGA = PE
LHFCALC = True
HFSCREEN = 0.20787
PRECFOCK = Fast
```

```
       N       E                     dE             d eps       ncg     rms          rms(c)
DAV:   1    -0.382214107880E+03   -0.38221E+03   -0.34420E+00  5500   0.156E+01    0.279E+00
DAV:   2    -0.382150489066E+03    0.63619E-01   -0.33102E-01  6040   0.358E+00    0.194E+00
DAV:   3    -0.382121763275E+03    0.28726E-01   -0.76154E-02  6540   0.205E+00    0.150E+00
DAV:   4    -0.382121025206E+03    0.73807E-03   -0.13150E-02  6100   0.836E-01    0.116E+00
DAV:   5    -0.382118614644E+03    0.24106E-02   -0.35759E-03  3680   0.442E-01    0.866E-01
DAV:   6    -0.382117626650E+03    0.98799E-03   -0.29123E-03  3060   0.339E-01    0.638E-01
DAV:   7    -0.382117366053E+03    0.26060E-03   -0.19220E-03  2880   0.280E-01
   1 F= -.38211737E+03 E0= -.38211737E+03  d E =-.318384E-16
```

These are its levels at every point that was run.

```
 k-point     1 :       0.0000    0.0000    0.0000
  band No.  band energies     occupation
    179      -3.0362      2.00000
    180      -3.0326      2.00000
    181       4.0224      0.00000
    182       4.0260      0.00000
 k-point     2 :       0.5000    0.0000    0.0000
  band No.  band energies     occupation
    179      -3.0500      2.00000
    180      -3.0112      2.00000
    181       4.0220      0.00000
    182       4.0261      0.00000
 k-point     3 :       0.0000    0.5000    0.0000
  band No.  band energies     occupation
    179      -3.0449      2.00000
    180      -3.0189      2.00000
    181       4.0374      0.00000
    182       4.0396      0.00000
 k-point     4 :       0.5000    0.5000    0.0000
  band No.  band energies     occupation
    179      -3.0416      2.00000
    180      -3.0246      2.00000
    181       4.0372      0.00000
    182       4.0424      0.00000
 k-point     5 :       0.0000    0.0000    0.5000
  band No.  band energies     occupation
    179      -3.0508      2.00000
    180      -3.0093      2.00000
    181       4.0218      0.00000
    182       4.0226      0.00000
 k-point     6 :       0.5000    0.0000    0.5000
  band No.  band energies     occupation
    179      -3.0525      2.00000
    180      -3.0076      2.00000
    181       4.0218      0.00000
    182       4.0273      0.00000
 k-point     7 :       0.0000    0.5000    0.5000
  band No.  band energies     occupation
    179      -3.0391      2.00000
    180      -3.0213      2.00000
    181       4.0373      0.00000
    182       4.0390      0.00000
 k-point     8 :       0.5000    0.5000    0.5000
  band No.  band energies     occupation
    179      -3.0414      2.00000
    180      -3.0295      2.00000
    181       4.0379      0.00000
    182       4.0407      0.00000
 k-point     9 :      -0.3333    0.0000    0.3333
  band No.  band energies     occupation
    179      -3.0449      2.00000
    180      -3.0121      2.00000
    181       4.0223      0.00000
    182       4.0266      0.00000
```

The valence top lies at (0.5, 0, 0.5) and the conduction bottom at (0, 0, 0.5), so the gap is 4.0218 − (-3.0076) = 7.029 eV. Among these points the least direct gap is 7.029 eV, at (0.5, 0, 0.5). At the same settings the hybrid thus changes the gap by +1.734 eV. Those settings, with no rVV10, a lower cutoff and fewer points, take the gap from r²SCAN+rVV10's 5.301 to 5.295 eV, which no error bar here covers. Against the gap of the spectrum's own bands, HSE06's lies 7.0294 − 5.3015 = 1.7279 eV higher. Moving all their empty levels up by that puts their least direct gap at 5.301 + 1.728 = 7.03 eV.

For an error bar both were run again on a 2×1×2 mesh. First r²SCAN, then HSE06:

```
 k-point     4 :       0.5000    0.0000    0.5000
  band No.  band energies     occupation
    179      -1.9168      2.00000
    180      -1.8761      2.00000
    181       3.4176      0.00000
    182       3.4236      0.00000
```

```
 k-point     4 :       0.5000    0.0000    0.5000
  band No.  band energies     occupation
    179      -3.0533      2.00000
    180      -3.0084      2.00000
    181       4.0213      0.00000
    182       4.0268      0.00000
```

Here the gaps are 3.4176 − (-1.8761) = 5.294 eV and 4.0213 − (-3.0084) = 7.030 eV, so the hybrid's change is +1.736 eV. HSE06's gaps on the two meshes differ by |7.0294 − 7.0297| = 0.0003 eV.

Spin–orbit coupling was left out, since no p, d or f shell of arsenic or a heavier element makes up 5% of either band edge.

#### Which transitions are allowed

A transition's oscillator strength along an axis is f = ΔE |r|² / (ħ²/2m), with r the dipole between its two states, read from VASP's file WAVEDER. It is added up over degenerate levels, for one spin. ħ²/2m is 3.810 eV Å². Here and below, physical constants are CODATA's. V1 is the highest filled band and C1 the lowest empty one. Here a transition counts as allowed if f reaches 0.05 along some axis, as forbidden if it stays under 0.001, and as weak in between. These are the lowest at the points of the further run, among those from at most the 11 highest filled bands to at most the 7 lowest empty ones, with r²SCAN+rVV10's own energies.

At (-0.333, 0, 0.333):

| ΔE (eV) | From | To | r² along x, y, z (Å²) | f along x | f along y | f along z | Kind |
| --- | --- | --- | --- | --- | --- | --- | --- |
| 5.301 | V1 (F p 100%) | C1 (Ti d 87% and F p 12%) | 0.0000, 0.0000, 0.0004 | 0.0000 | 0.0000 | 0.0005 | forbidden |
| 5.306 | V1 (F p 100%) | C2 (Ti d 87% and F p 12%) | 0.0000, 0.0001, 0.0000 | 0.0000 | 0.0001 | 0.0000 | forbidden |
| 5.329 | V1 (F p 100%) | C3 (Ti d 88% and F p 11%) | 0.0001, 0.0000, 0.0007 | 0.0002 | 0.0000 | 0.0010 | weak |
| 5.332 | V2 (F p 100%) | C1 (Ti d 87% and F p 12%) | 0.0000, 0.0001, 0.0001 | 0.0000 | 0.0001 | 0.0001 | forbidden |
| 5.336 | V2 (F p 100%) | C2 (Ti d 87% and F p 12%) | 0.0002, 0.0000, 0.0000 | 0.0003 | 0.0000 | 0.0001 | forbidden |
| 5.352 | V1 (F p 100%) | C4 (Ti d 86% and F p 13%) | 0.0002, 0.0006, 0.0001 | 0.0003 | 0.0008 | 0.0001 | forbidden |
| 5.357 | V1 (F p 100%) | C5 (Ti d 86% and F p 13%) | 0.0002, 0.0001, 0.0001 | 0.0002 | 0.0001 | 0.0002 | forbidden |
| 5.359 | V2 (F p 100%) | C3 (Ti d 88% and F p 11%) | 0.0000, 0.0002, 0.0001 | 0.0000 | 0.0003 | 0.0001 | forbidden |
| 5.369 | V3 (F p 100%) | C1 (Ti d 87% and F p 12%) | 0.0001, 0.0000, 0.0000 | 0.0001 | 0.0000 | 0.0000 | forbidden |
| 5.374 | V3 (F p 100%) | C2 (Ti d 87% and F p 12%) | 0.0001, 0.0000, 0.0002 | 0.0001 | 0.0000 | 0.0002 | forbidden |
| 5.379 | V4 (F p 100%) | C1 (Ti d 87% and F p 12%) | 0.0004, 0.0000, 0.0010 | 0.0006 | 0.0000 | 0.0014 | weak |
| 5.382 | V2 (F p 100%) | C4 (Ti d 86% and F p 13%) | 0.0000, 0.0001, 0.0000 | 0.0000 | 0.0001 | 0.0000 | forbidden |

At Γ:

| ΔE (eV) | From | To | r² along x, y, z (Å²) | f along x | f along y | f along z | Kind |
| --- | --- | --- | --- | --- | --- | --- | --- |
| 5.319 | V1 (F p 100%) | C1 (Ti d 87% and F p 12%) | 0.0003, 0.0001, 0.0000 | 0.0004 | 0.0001 | 0.0000 | forbidden |
| 5.322 | V1 (F p 100%) | C2 (Ti d 87% and F p 12%) | 0.0003, 0.0000, 0.0003 | 0.0005 | 0.0000 | 0.0005 | forbidden |
| 5.323 | V2 (F p 100%) | C1 (Ti d 87% and F p 12%) | 0.0000, 0.0002, 0.0003 | 0.0000 | 0.0002 | 0.0004 | forbidden |
| 5.327 | V2 (F p 100%) | C2 (Ti d 87% and F p 12%) | 0.0000, 0.0000, 0.0004 | 0.0000 | 0.0000 | 0.0005 | forbidden |
| 5.338 | V1 (F p 100%) | C3 (Ti d 88% and F p 11%) | 0.0051, 0.0000, 0.0000 | 0.0072 | 0.0000 | 0.0000 | weak |
| 5.343 | V2 (F p 100%) | C3 (Ti d 88% and F p 11%) | 0.0000, 0.0000, 0.0052 | 0.0001 | 0.0000 | 0.0073 | weak |
| 5.351 | V3 (F p 100%) | C1 (Ti d 87% and F p 12%) | 0.0000, 0.0000, 0.0000 | 0.0000 | 0.0000 | 0.0001 | forbidden |
| 5.355 | V3 (F p 100%) | C2 (Ti d 87% and F p 12%) | 0.0000, 0.0000, 0.0003 | 0.0000 | 0.0000 | 0.0005 | forbidden |
| 5.355 | V4 (F p 100%) | C1 (Ti d 87% and F p 12%) | 0.0006, 0.0000, 0.0000 | 0.0008 | 0.0000 | 0.0000 | forbidden |
| 5.359 | V4 (F p 100%) | C2 (Ti d 87% and F p 12%) | 0.0000, 0.0001, 0.0001 | 0.0000 | 0.0001 | 0.0002 | forbidden |
| 5.362 | V5 (F p 100%) | C1 (Ti d 87% and F p 12%) | 0.0000, 0.0000, 0.0001 | 0.0000 | 0.0000 | 0.0001 | forbidden |
| 5.366 | V5 (F p 100%) | C2 (Ti d 87% and F p 12%) | 0.0001, 0.0000, 0.0000 | 0.0001 | 0.0000 | 0.0000 | forbidden |

The lowest transition, at (-0.333, 0, 0.333), goes from F p 100% to Ti d 87% and F p 12%. It is forbidden. None of the transitions listed is allowed.

#### The spectrum

These are rows of VASP's imaginary part, every 0.1 eV and then every 0.5, on the 3×3×3 mesh, from just under the gap, before any shift.

```
  frequency dependent IMAGINARY DIELECTRIC FUNCTION (independent particle, no local field effects) density-density
     E(ev)      X         Y         Z        XY        YZ        ZX
    5.100000    0.000000    0.000000    0.000000    0.000000    0.000000    0.000000
    5.200000    0.000000    0.000000    0.000000    0.000000    0.000000    0.000000
    5.300000    0.000000    0.000000    0.000000    0.000000    0.000000    0.000000
    5.400000    0.231275    0.176121    0.199162   -0.004699   -0.018664    0.000720
    5.500000    0.321941    0.305061    0.169266   -0.003165   -0.069668   -0.011094
    5.600000    0.078430    0.546625    0.093760   -0.056675   -0.069085    0.012749
    5.700000    0.360336    0.833035    0.388467    0.053765    0.003881   -0.030994
    5.800000    0.461965    0.335736    0.442995    0.011643   -0.006812    0.004885
    5.900000    0.746473    0.671411    0.796017   -0.047340   -0.022647   -0.009967
    6.000000    1.714690    1.104299    1.501424    0.100015   -0.030428   -0.053836
    6.100000    2.593156    2.257430    2.654312   -0.129173    0.077800   -0.034588
    6.200000    2.504486    2.942974    2.628863    0.007104   -0.020289   -0.016159
    6.300000    2.466350    2.515635    2.342600    0.025496    0.065143    0.086846
    6.400000    1.925112    2.439174    1.743705    0.171146   -0.093932    0.048406
    6.500000    1.555598    1.577472    1.663565   -0.036859    0.000343    0.142194
    6.600000    1.161293    1.680210    1.314792    0.067752   -0.083779   -0.105603
    6.700000    0.826491    1.344986    0.868877    0.010411    0.020886   -0.001651
    6.800000    0.428333    0.777393    0.452990   -0.009480   -0.005141   -0.022164
    6.900000    0.355717    0.123878    0.637436   -0.021427    0.019325    0.059083
    7.000000    0.312800    0.435071    0.254132    0.020031   -0.007060   -0.006330
    7.100000    0.674349    0.704384    0.664137   -0.073119   -0.001899   -0.000079
    7.200000    0.407978    0.498886    0.430223    0.015274   -0.086821   -0.002661
    7.300000    0.502066    0.457260    0.582350    0.017416   -0.019448    0.046358
    7.400000    0.277668    0.242465    0.262079    0.004544    0.027447    0.005168
    7.500000    0.326899    0.253284    0.308200    0.010380   -0.015277    0.007965
    7.600000    0.091053    0.050286    0.092021   -0.001196   -0.001742    0.005808
    7.700000    0.098297    0.094564    0.094836   -0.000007    0.008435   -0.002569
    7.800000    0.098024    0.066077    0.107264    0.004914   -0.008682   -0.005911
    7.900000    0.135221    0.057072    0.149497   -0.001645   -0.006602    0.011105
    8.000000    0.133807    0.060263    0.165076    0.007579    0.003180    0.004562
    8.100000    0.219173    0.195168    0.216797   -0.003660   -0.006427    0.004275
    8.200000    0.319990    0.075963    0.311050   -0.007627    0.006986    0.022655
    8.300000    0.177583    0.171846    0.157780    0.024770   -0.003879   -0.012319
    8.400000    0.482396    0.257835    0.333658   -0.007205    0.053060    0.019828
    8.500000    0.499598    0.452323    0.486992   -0.041210   -0.035679    0.059645
    8.600000    2.067425    1.460678    2.097937    0.129214   -0.067605   -0.071900
    8.700000    2.037542    1.738437    2.335633    0.072422    0.074460   -0.035943
    8.800000    1.623436    1.392929    1.784476    0.138157   -0.290786   -0.163716
    8.900000    1.458550    1.484387    1.668701    0.087523    0.030395    0.158267
    9.000000    1.910344    1.658605    1.923172    0.094138   -0.035717    0.258087
    9.100000    1.267517    1.414476    1.350075   -0.041971    0.149969    0.070707
    9.200000    1.123901    1.202986    0.828070   -0.046661    0.017083   -0.036180
    9.300000    0.882318    0.720094    0.852752    0.023564    0.020028    0.002624
    9.400000    0.601458    0.571223    0.595689    0.004616    0.057985    0.004123
    9.500000    0.332775    0.428660    0.304843   -0.013942    0.014964    0.009022
    9.600000    0.798710    0.787160    0.752465    0.103791    0.160455   -0.121135
    9.700000    2.498279    2.203879    2.022950   -0.120958   -0.225329   -0.403469
    9.800000    2.950575    3.147451    2.934871   -0.421155    0.120949    0.110399
    9.900000    1.967366    2.009232    1.941388   -0.048848   -0.219672   -0.038612
   10.000000    1.138032    1.144476    1.023231   -0.101355   -0.028967   -0.103245
   10.100000    1.043863    1.526434    1.069393    0.036143    0.008174   -0.060820
   10.200000    0.715672    0.967560    0.704132   -0.070964    0.052522   -0.023982
   10.300000    0.582965    0.699446    0.599346   -0.006472    0.004229    0.005649
   10.400000    0.648527    0.737596    0.662318   -0.008695    0.013617    0.014993
   10.500000    0.692164    0.789716    0.693857    0.001895    0.012894    0.032087
   10.600000    0.718988    0.695313    0.680025    0.013200   -0.004599   -0.012602
   10.700000    0.594705    0.559293    0.553302    0.007252   -0.007907   -0.000701
   10.800000    0.526565    0.520049    0.471664    0.022506   -0.003129    0.005524
   10.900000    0.432553    0.481182    0.414258   -0.006379   -0.014472   -0.000092
   11.000000    0.457765    0.490872    0.436031   -0.007913   -0.008063   -0.004646
   11.100000    0.602869    0.518854    0.525699   -0.016971    0.007903   -0.021301
   11.200000    0.570104    0.502713    0.551330   -0.000304   -0.003204    0.011226
   11.300000    0.594505    0.514560    0.585100    0.004819    0.010600    0.003160
   11.400000    0.539821    0.536735    0.584163    0.006629    0.003146   -0.003649
   11.500000    0.575886    0.632767    0.617993   -0.007221   -0.004322   -0.001429
   11.600000    0.557182    0.634801    0.615102    0.001578   -0.001769   -0.003375
   11.700000    0.534591    0.614701    0.566501   -0.005101   -0.003722   -0.001943
   11.800000    0.561058    0.683429    0.571887    0.020407   -0.037626   -0.009984
   11.900000    0.663897    0.722439    0.553455   -0.002690   -0.021932   -0.005142
   12.000000    0.684752    0.828384    0.608075    0.017084    0.019763    0.007120
   12.100000    0.733909    0.817750    0.703491   -0.012132    0.031309    0.001689
   12.200000    0.747167    0.799546    0.740996   -0.007480    0.055028   -0.003821
   12.300000    0.723711    0.758632    0.721143   -0.010467    0.044110    0.001238
   12.400000    0.731103    0.826043    0.748526   -0.003073   -0.006179    0.002701
   12.500000    0.727875    0.766999    0.728121    0.002162   -0.000612    0.012444
   12.600000    0.685280    0.626028    0.768898    0.008354   -0.025107    0.007058
   12.700000    0.651321    0.572958    0.713367    0.001261   -0.028924    0.007050
   12.800000    0.665254    0.565525    0.700274   -0.001988   -0.021952   -0.001677
   12.900000    0.688402    0.580350    0.670030    0.000918   -0.013231   -0.008185
   13.000000    0.693724    0.624864    0.682208    0.000742    0.003205   -0.004431
   13.100000    0.742546    0.687284    0.736298    0.002623    0.015591    0.006850
   13.200000    0.743010    0.753002    0.758485    0.008852    0.009088   -0.004873
   13.300000    0.764884    0.658141    0.766625    0.009068    0.005756   -0.002699
   13.400000    0.754590    0.671508    0.779274   -0.004309    0.000525    0.004954
   13.500000    0.740883    0.707215    0.759300    0.000797    0.006639   -0.000537
   13.600000    0.786894    0.755282    0.804055    0.008822    0.009668   -0.005870
   13.700000    0.786976    0.811582    0.803318    0.002132    0.010210    0.005416
   13.800000    0.808247    0.710971    0.820175   -0.002514    0.003706   -0.016615
   13.900000    0.769025    0.686810    0.825124   -0.020785   -0.018791    0.009822
   14.000000    0.717919    0.669170    0.748937   -0.002386    0.023910    0.003814
   14.100000    0.659957    0.581854    0.660295    0.002547    0.011424    0.001784
   14.200000    0.665792    0.599700    0.661150   -0.004768    0.004489    0.004341
   14.300000    0.734108    0.662914    0.691379    0.006790   -0.005352    0.009778
   14.400000    0.786930    0.642219    0.765360   -0.002178   -0.007830   -0.007151
   14.500000    0.805172    0.738057    0.765620   -0.017990   -0.033343   -0.008390
   14.600000    0.781470    0.762888    0.754125   -0.016388   -0.015390    0.006734
   14.700000    0.820182    0.786376    0.739374    0.000148   -0.039514   -0.004395
   14.800000    0.760199    0.771905    0.771242    0.014951   -0.019678    0.002720
   14.900000    0.813494    0.906864    0.846711    0.013197   -0.017892   -0.001759
   15.000000    0.831749    0.920363    0.831050   -0.003395    0.012591    0.006960
   15.100000    0.855681    0.947639    0.917458   -0.012314    0.003935    0.010254
   15.200000    0.924066    0.922368    0.895032   -0.003854    0.004535   -0.002991
   15.300000    0.926015    0.926059    0.959384    0.010698    0.022029   -0.004342
   15.500000    0.914986    0.855865    0.919099   -0.012350   -0.018198   -0.008451
   16.000000    0.939178    0.948508    0.935504   -0.011655   -0.005751    0.013703
   16.500000    1.006705    0.986976    0.957981    0.007213    0.005839    0.002956
   17.000000    0.963197    0.957023    1.004153    0.008031   -0.004989    0.013644
   17.500000    1.299697    1.137977    1.273115    0.012005    0.002945   -0.010081
   18.000000    1.119623    0.938495    1.145041    0.023514    0.028012   -0.004875
   18.500000    1.616543    1.265473    1.519980   -0.002452   -0.013253    0.024929
   19.000000    1.406976    1.389621    1.349125   -0.015250    0.010872   -0.013230
   19.500000    1.328125    1.804053    1.468502   -0.040343    0.040142   -0.003300
   20.000000    1.593216    1.843776    1.560017   -0.007988    0.038593   -0.023962
   20.500000    1.646553    1.565052    1.683769    0.019197   -0.044281    0.020370
   21.000000    1.426309    1.157057    1.443824   -0.024849   -0.014656    0.002760
   21.500000    1.284020    1.206778    1.224234   -0.003565   -0.027795    0.023791
   22.000000    1.188943    1.225414    1.158146   -0.018023   -0.042049    0.004999
   22.500000    0.941127    0.998643    0.928375    0.020078    0.022161    0.003512
   23.000000    0.834968    0.888736    0.890375   -0.001457    0.004396    0.005436
```

Every transition under 30 eV was moved up by the 1.728 eV that brings the gap to HSE06's, with its dipole kept, and ε₁ was found again. That takes the mean static permittivity from 2.05 to 1.92, with principal values from 1.91 to 1.92.

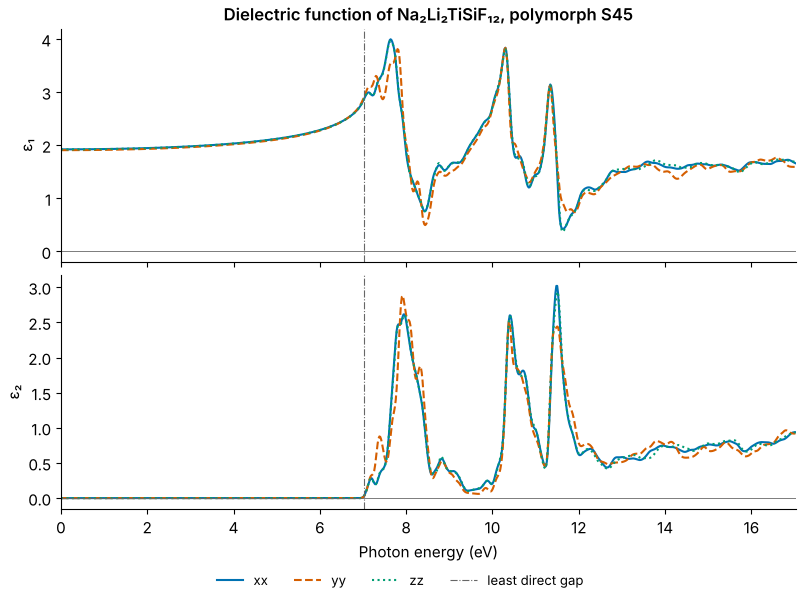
The real (top) and imaginary (bottom) diagonal parts of the dielectric tensor from independent transitions in r²SCAN+rVV10, moved up by 1.73 eV to HSE06's gap, smoothed by 0.05 eV.

The table gives the tensor that results, in the axes above, each value as a mean over 0.02 eV. The complex index is n + ik = √ε, the absorption coefficient is α = 4πk/λ, and the reflectance face on is |(√ε − 1)/(√ε + 1)|². In the table n, k and α are those of the mean of the tensor's diagonal, and R is the mean over its three principal polarisations.

| Energy (eV) | ε₁ xx | ε₁ yy | ε₁ zz | ε₁ xy | ε₁ xz | ε₁ yz | ε₂ xx | ε₂ yy | ε₂ zz | ε₂ xy | ε₂ xz | ε₂ yz | n | k | α (1/µm) | R (%) |
| --- | --- | --- | --- | --- | --- | --- | --- | --- | --- | --- | --- | --- | --- | --- | --- | --- |
| 0.0 | 1.92 | 1.91 | 1.92 | 0.00 | 0.00 | 0.00 | 0.00 | 0.00 | 0.00 | 0.00 | 0.00 | 0.00 | 1.385 | 0.000 | 0.00 | 2.6 |
| 0.5 | 1.92 | 1.91 | 1.92 | 0.00 | 0.00 | 0.00 | 0.00 | 0.00 | 0.00 | 0.00 | 0.00 | 0.00 | 1.385 | 0.000 | 0.00 | 2.6 |
| 1.0 | 1.93 | 1.91 | 1.93 | 0.00 | 0.00 | 0.00 | 0.00 | 0.00 | 0.00 | 0.00 | 0.00 | 0.00 | 1.387 | 0.000 | 0.00 | 2.6 |
| 1.5 | 1.94 | 1.92 | 1.93 | 0.00 | 0.00 | 0.00 | 0.00 | 0.00 | 0.00 | 0.00 | 0.00 | 0.00 | 1.389 | 0.000 | 0.00 | 2.7 |
| 2.0 | 1.95 | 1.93 | 1.95 | 0.00 | 0.00 | 0.00 | 0.00 | 0.00 | 0.00 | 0.00 | 0.00 | 0.00 | 1.393 | 0.000 | 0.00 | 2.7 |
| 2.5 | 1.96 | 1.95 | 1.96 | 0.00 | 0.00 | 0.00 | 0.00 | 0.00 | 0.00 | 0.00 | 0.00 | 0.00 | 1.398 | 0.000 | 0.00 | 2.8 |
| 3.0 | 1.98 | 1.96 | 1.98 | 0.00 | 0.00 | 0.00 | 0.00 | 0.00 | 0.00 | 0.00 | 0.00 | 0.00 | 1.405 | 0.000 | 0.00 | 2.8 |
| 3.5 | 2.00 | 1.99 | 2.00 | 0.00 | 0.00 | 0.00 | 0.00 | 0.00 | 0.00 | 0.00 | 0.00 | 0.00 | 1.413 | 0.000 | 0.00 | 2.9 |
| 4.0 | 2.03 | 2.02 | 2.03 | 0.00 | 0.00 | 0.00 | 0.00 | 0.00 | 0.00 | 0.00 | 0.00 | 0.00 | 1.424 | 0.000 | 0.00 | 3.1 |
| 4.5 | 2.07 | 2.06 | 2.07 | 0.00 | 0.00 | 0.00 | 0.00 | 0.00 | 0.00 | 0.00 | 0.00 | 0.00 | 1.437 | 0.000 | 0.00 | 3.2 |
| 5.0 | 2.12 | 2.11 | 2.12 | 0.00 | 0.00 | 0.00 | 0.00 | 0.00 | 0.00 | 0.00 | 0.00 | 0.00 | 1.455 | 0.000 | 0.00 | 3.4 |
| 5.5 | 2.19 | 2.18 | 2.19 | 0.00 | 0.00 | 0.00 | 0.00 | 0.00 | 0.00 | 0.00 | 0.00 | 0.00 | 1.478 | 0.000 | 0.00 | 3.7 |
| 6.0 | 2.29 | 2.28 | 2.28 | 0.00 | 0.00 | 0.00 | 0.00 | 0.00 | 0.00 | 0.00 | 0.00 | 0.00 | 1.511 | 0.000 | 0.00 | 4.1 |
| 6.1 | 2.31 | 2.30 | 2.31 | 0.00 | 0.00 | 0.00 | 0.00 | 0.00 | 0.00 | 0.00 | 0.00 | 0.00 | 1.519 | 0.000 | 0.00 | 4.2 |
| 6.2 | 2.34 | 2.33 | 2.34 | 0.00 | 0.00 | 0.00 | 0.00 | 0.00 | 0.00 | 0.00 | 0.00 | 0.00 | 1.528 | 0.000 | 0.00 | 4.4 |
| 6.3 | 2.37 | 2.36 | 2.37 | 0.00 | 0.00 | 0.00 | 0.00 | 0.00 | 0.00 | 0.00 | 0.00 | 0.00 | 1.538 | 0.000 | 0.00 | 4.5 |
| 6.4 | 2.40 | 2.40 | 2.40 | 0.00 | 0.00 | 0.00 | 0.00 | 0.00 | 0.00 | 0.00 | 0.00 | 0.00 | 1.550 | 0.000 | 0.00 | 4.6 |
| 6.5 | 2.44 | 2.44 | 2.44 | 0.00 | 0.00 | 0.00 | 0.00 | 0.00 | 0.00 | 0.00 | 0.00 | 0.00 | 1.562 | 0.000 | 0.00 | 4.8 |
| 6.6 | 2.49 | 2.49 | 2.49 | 0.00 | 0.00 | 0.00 | 0.00 | 0.00 | 0.00 | 0.00 | 0.00 | 0.00 | 1.577 | 0.000 | 0.00 | 5.0 |
| 6.7 | 2.54 | 2.54 | 2.54 | 0.00 | 0.00 | 0.00 | 0.00 | 0.00 | 0.00 | 0.00 | 0.00 | 0.00 | 1.594 | 0.000 | 0.00 | 5.2 |
| 6.8 | 2.61 | 2.61 | 2.60 | 0.00 | 0.00 | 0.00 | 0.00 | 0.00 | 0.00 | 0.00 | 0.00 | 0.00 | 1.615 | 0.000 | 0.00 | 5.5 |
| 6.9 | 2.69 | 2.71 | 2.69 | 0.00 | 0.00 | 0.00 | 0.00 | 0.00 | 0.00 | 0.00 | 0.00 | 0.00 | 1.642 | 0.000 | 0.00 | 5.9 |
| 7.0 | 2.82 | 2.85 | 2.81 | 0.00 | 0.00 | 0.00 | 0.00 | 0.00 | 0.00 | 0.00 | 0.00 | 0.00 | 1.681 | 0.000 | 0.00 | 6.4 |
| 7.1 | 3.01 | 3.08 | 3.01 | 0.00 | 0.00 | 0.00 | 0.15 | 0.12 | 0.15 | 0.01 | -0.01 | -0.01 | 1.742 | 0.039 | 2.84 | 7.3 |
| 7.2 | 2.92 | 3.03 | 2.89 | 0.01 | 0.00 | -0.02 | 0.44 | 0.45 | 0.47 | -0.01 | 0.00 | 0.02 | 1.722 | 0.131 | 9.57 | 7.2 |
| 7.3 | 3.07 | 3.63 | 3.09 | 0.00 | 0.00 | 0.01 | 0.11 | 0.57 | 0.12 | -0.04 | 0.00 | -0.01 | 1.808 | 0.074 | 5.45 | 8.4 |
| 7.4 | 3.24 | 2.94 | 3.23 | -0.01 | -0.03 | -0.02 | 0.44 | 1.00 | 0.46 | -0.02 | 0.03 | 0.06 | 1.780 | 0.178 | 13.35 | 8.4 |
| 7.5 | 3.44 | 2.86 | 3.45 | 0.02 | -0.01 | 0.00 | 0.41 | 0.55 | 0.41 | 0.00 | -0.01 | 0.00 | 1.807 | 0.126 | 9.60 | 8.5 |
| 7.6 | 3.97 | 3.55 | 3.97 | -0.01 | -0.01 | 0.00 | 0.80 | 0.49 | 0.82 | -0.01 | -0.05 | 0.02 | 1.965 | 0.178 | 13.74 | 10.9 |
| 7.7 | 3.72 | 3.51 | 3.65 | 0.04 | -0.02 | 0.00 | 1.69 | 1.34 | 1.46 | 0.02 | 0.02 | 0.04 | 1.942 | 0.385 | 30.04 | 11.8 |
| 7.8 | 2.90 | 3.99 | 3.00 | 0.01 | -0.09 | 0.04 | 2.92 | 1.56 | 2.80 | 0.06 | -0.05 | -0.02 | 1.922 | 0.631 | 49.92 | 14.5 |
| 7.9 | 2.83 | 2.82 | 2.77 | 0.02 | 0.09 | -0.13 | 2.59 | 3.38 | 2.43 | 0.03 | 0.03 | 0.00 | 1.840 | 0.761 | 60.90 | 14.8 |
| 8.0 | 1.70 | 1.93 | 1.74 | -0.01 | -0.05 | 0.03 | 2.42 | 2.58 | 2.68 | -0.06 | -0.01 | -0.04 | 1.567 | 0.817 | 66.21 | 13.6 |
| 8.1 | 1.41 | 1.52 | 1.29 | 0.01 | -0.01 | 0.05 | 2.16 | 3.14 | 2.17 | 0.06 | -0.05 | 0.07 | 1.461 | 0.852 | 69.94 | 13.7 |
| 8.2 | 1.17 | 1.20 | 1.21 | 0.01 | 0.02 | 0.04 | 1.82 | 1.71 | 1.87 | -0.02 | -0.03 | 0.06 | 1.296 | 0.696 | 57.82 | 9.9 |
| 8.3 | 0.89 | 1.42 | 1.04 | 0.03 | -0.07 | -0.05 | 1.55 | 2.03 | 1.43 | 0.06 | 0.00 | 0.00 | 1.250 | 0.669 | 56.24 | 9.3 |
| 8.4 | 0.62 | 0.46 | 0.60 | 0.02 | -0.02 | -0.02 | 1.39 | 1.59 | 1.34 | -0.08 | 0.01 | 0.05 | 1.026 | 0.702 | 59.79 | 10.7 |
| 8.5 | 0.81 | 0.60 | 0.83 | -0.01 | -0.01 | 0.02 | 0.62 | 0.77 | 0.64 | 0.00 | 0.00 | 0.00 | 0.936 | 0.362 | 31.18 | 3.6 |
| 8.6 | 1.41 | 1.08 | 1.44 | -0.01 | 0.02 | 0.00 | 0.27 | 0.15 | 0.31 | 0.00 | 0.01 | 0.00 | 1.149 | 0.107 | 9.30 | 0.8 |
| 8.7 | 1.53 | 1.42 | 1.54 | 0.00 | 0.00 | -0.01 | 0.44 | 0.44 | 0.29 | 0.03 | 0.00 | 0.02 | 1.233 | 0.157 | 13.85 | 1.6 |
| 8.8 | 1.63 | 1.62 | 1.60 | -0.01 | 0.01 | 0.01 | 0.61 | 0.62 | 0.76 | 0.01 | 0.02 | -0.06 | 1.297 | 0.256 | 22.84 | 2.9 |
| 8.9 | 1.47 | 1.44 | 1.50 | 0.03 | 0.02 | -0.04 | 0.43 | 0.47 | 0.42 | 0.01 | 0.00 | 0.01 | 1.226 | 0.180 | 16.27 | 1.7 |
| 9.0 | 1.61 | 1.50 | 1.64 | 0.01 | 0.03 | 0.02 | 0.30 | 0.30 | 0.34 | 0.02 | 0.00 | 0.02 | 1.264 | 0.124 | 11.29 | 1.7 |
| 9.1 | 1.69 | 1.50 | 1.67 | -0.01 | 0.00 | 0.00 | 0.40 | 0.30 | 0.39 | 0.01 | 0.02 | 0.03 | 1.280 | 0.143 | 13.15 | 1.9 |
| 9.2 | 1.68 | 1.63 | 1.68 | 0.01 | -0.01 | -0.02 | 0.34 | 0.24 | 0.38 | 0.00 | 0.01 | -0.03 | 1.295 | 0.124 | 11.58 | 1.9 |
| 9.3 | 1.71 | 1.65 | 1.70 | 0.00 | 0.02 | 0.01 | 0.22 | 0.14 | 0.23 | 0.02 | 0.00 | 0.00 | 1.300 | 0.075 | 7.11 | 1.8 |
| 9.4 | 1.88 | 1.82 | 1.87 | 0.01 | 0.00 | 0.00 | 0.08 | 0.07 | 0.09 | 0.00 | 0.00 | 0.00 | 1.363 | 0.030 | 2.85 | 2.4 |
| 9.5 | 2.02 | 1.94 | 2.03 | 0.00 | 0.00 | -0.01 | 0.12 | 0.08 | 0.12 | 0.00 | -0.01 | 0.01 | 1.413 | 0.038 | 3.62 | 3.0 |
| 9.6 | 2.15 | 2.06 | 2.16 | 0.00 | 0.00 | -0.01 | 0.13 | 0.07 | 0.14 | 0.00 | 0.01 | 0.00 | 1.458 | 0.038 | 3.69 | 3.5 |
| 9.7 | 2.28 | 2.19 | 2.27 | 0.00 | 0.00 | 0.00 | 0.11 | 0.05 | 0.11 | 0.00 | 0.00 | 0.00 | 1.498 | 0.031 | 3.01 | 4.0 |
| 9.8 | 2.43 | 2.37 | 2.43 | 0.00 | 0.00 | 0.00 | 0.19 | 0.16 | 0.21 | -0.01 | -0.01 | -0.01 | 1.554 | 0.060 | 5.96 | 4.8 |
| 9.9 | 2.48 | 2.37 | 2.49 | 0.00 | 0.00 | 0.00 | 0.29 | 0.12 | 0.31 | 0.01 | 0.01 | 0.01 | 1.567 | 0.077 | 7.71 | 5.0 |
| 10.0 | 2.73 | 2.71 | 2.70 | 0.01 | -0.01 | 0.00 | 0.12 | 0.05 | 0.13 | 0.00 | -0.01 | 0.00 | 1.648 | 0.031 | 3.12 | 6.0 |
| 10.1 | 3.03 | 2.92 | 2.99 | -0.02 | 0.01 | 0.03 | 0.46 | 0.34 | 0.39 | -0.05 | -0.01 | 0.00 | 1.731 | 0.114 | 11.69 | 7.3 |
| 10.2 | 3.27 | 3.33 | 3.24 | -0.01 | 0.02 | -0.02 | 0.49 | 0.37 | 0.65 | 0.00 | 0.00 | 0.03 | 1.816 | 0.139 | 14.39 | 8.6 |
| 10.3 | 4.28 | 4.05 | 4.27 | 0.04 | -0.05 | 0.01 | 1.26 | 1.20 | 1.33 | -0.05 | 0.00 | 0.02 | 2.072 | 0.305 | 31.87 | 13.0 |
| 10.4 | 2.41 | 1.67 | 2.56 | 0.06 | 0.00 | 0.09 | 2.79 | 3.37 | 2.91 | -0.07 | -0.08 | 0.04 | 1.726 | 0.875 | 92.24 | 16.0 |
| 10.5 | 1.55 | 2.11 | 1.64 | 0.06 | -0.11 | -0.18 | 2.14 | 1.95 | 2.03 | -0.04 | 0.09 | 0.03 | 1.495 | 0.682 | 72.60 | 10.8 |
| 10.6 | 1.74 | 1.69 | 1.70 | 0.01 | 0.09 | 0.01 | 1.68 | 1.74 | 1.68 | 0.05 | 0.06 | -0.01 | 1.435 | 0.592 | 63.62 | 8.6 |
| 10.7 | 1.73 | 1.44 | 1.74 | -0.05 | 0.08 | 0.01 | 1.88 | 1.69 | 1.67 | -0.01 | -0.01 | -0.13 | 1.420 | 0.614 | 66.60 | 8.9 |
| 10.8 | 1.17 | 1.45 | 1.16 | 0.03 | 0.03 | 0.05 | 1.67 | 1.62 | 1.68 | -0.16 | -0.12 | -0.02 | 1.293 | 0.641 | 70.15 | 8.8 |
| 10.9 | 1.29 | 1.36 | 1.23 | 0.01 | -0.01 | 0.03 | 0.99 | 0.93 | 1.06 | 0.03 | 0.04 | -0.02 | 1.209 | 0.411 | 45.39 | 4.2 |
| 11.0 | 1.59 | 1.53 | 1.42 | -0.01 | -0.02 | 0.03 | 1.13 | 0.85 | 1.09 | -0.03 | -0.04 | 0.02 | 1.292 | 0.396 | 44.20 | 4.5 |
| 11.1 | 1.48 | 1.58 | 1.48 | 0.01 | 0.00 | 0.05 | 0.63 | 0.68 | 0.69 | 0.00 | 0.00 | 0.03 | 1.260 | 0.264 | 29.75 | 2.7 |
| 11.2 | 1.89 | 2.07 | 1.90 | 0.00 | 0.01 | -0.01 | 0.52 | 0.51 | 0.44 | 0.04 | 0.01 | -0.02 | 1.408 | 0.174 | 19.76 | 3.4 |
| 11.3 | 3.20 | 3.14 | 3.20 | 0.04 | 0.02 | 0.02 | 0.63 | 0.62 | 0.63 | 0.03 | -0.11 | 0.05 | 1.792 | 0.175 | 20.02 | 8.4 |
| 11.4 | 2.69 | 2.30 | 2.27 | 0.00 | -0.20 | -0.03 | 2.65 | 3.17 | 2.63 | -0.19 | -0.11 | -0.11 | 1.751 | 0.804 | 92.92 | 14.8 |
| 11.5 | 1.22 | 2.15 | 1.67 | -0.13 | -0.10 | 0.07 | 3.86 | 2.72 | 3.59 | 0.04 | -0.18 | 0.04 | 1.653 | 1.026 | 119.61 | 18.4 |
| 11.6 | 0.44 | 0.99 | 0.24 | -0.09 | -0.06 | -0.15 | 1.84 | 1.80 | 1.99 | 0.02 | -0.02 | 0.02 | 1.120 | 0.836 | 98.29 | 14.2 |
| 11.7 | 0.50 | 0.61 | 0.47 | -0.01 | 0.02 | 0.01 | 1.33 | 1.64 | 1.30 | 0.00 | 0.00 | -0.10 | 1.011 | 0.704 | 83.50 | 10.9 |
| 11.8 | 0.71 | 0.90 | 0.64 | 0.03 | 0.02 | 0.04 | 1.00 | 1.20 | 1.03 | 0.01 | -0.04 | 0.02 | 1.015 | 0.529 | 63.28 | 6.6 |
| 11.9 | 0.71 | 0.70 | 0.71 | -0.05 | -0.02 | -0.02 | 0.87 | 1.15 | 0.87 | 0.00 | 0.00 | -0.07 | 0.975 | 0.493 | 59.42 | 5.9 |
| 12.0 | 0.98 | 0.86 | 0.96 | -0.01 | 0.02 | 0.01 | 0.57 | 0.70 | 0.59 | -0.01 | 0.00 | 0.01 | 1.014 | 0.305 | 37.05 | 2.3 |
| 12.1 | 1.16 | 1.08 | 1.16 | 0.00 | 0.00 | 0.01 | 0.66 | 0.76 | 0.65 | -0.02 | 0.02 | 0.00 | 1.110 | 0.312 | 38.23 | 2.4 |
| 12.2 | 1.21 | 1.12 | 1.15 | 0.02 | 0.01 | 0.00 | 0.68 | 0.76 | 0.69 | 0.00 | 0.02 | 0.01 | 1.124 | 0.317 | 39.19 | 2.5 |
| 12.3 | 1.21 | 1.09 | 1.16 | 0.01 | -0.02 | -0.01 | 0.71 | 0.73 | 0.67 | 0.02 | 0.01 | 0.00 | 1.118 | 0.315 | 39.24 | 2.5 |
| 12.4 | 1.16 | 1.07 | 1.14 | -0.01 | 0.00 | 0.00 | 0.60 | 0.58 | 0.56 | 0.00 | 0.00 | 0.01 | 1.093 | 0.266 | 33.41 | 1.8 |
| 12.5 | 1.23 | 1.22 | 1.24 | -0.01 | -0.01 | -0.01 | 0.53 | 0.51 | 0.49 | 0.00 | -0.01 | 0.00 | 1.131 | 0.226 | 28.57 | 1.5 |
| 12.6 | 1.30 | 1.26 | 1.30 | 0.00 | 0.00 | 0.00 | 0.44 | 0.51 | 0.44 | -0.01 | 0.00 | -0.02 | 1.153 | 0.202 | 25.75 | 1.4 |
| 12.7 | 1.46 | 1.37 | 1.44 | -0.01 | 0.00 | 0.00 | 0.43 | 0.48 | 0.41 | 0.00 | 0.00 | -0.01 | 1.206 | 0.181 | 23.30 | 1.5 |
| 12.8 | 1.54 | 1.43 | 1.55 | 0.00 | 0.00 | 0.01 | 0.55 | 0.50 | 0.49 | -0.01 | -0.01 | 0.00 | 1.244 | 0.206 | 26.78 | 2.0 |
| 12.9 | 1.48 | 1.47 | 1.54 | 0.02 | 0.01 | 0.01 | 0.58 | 0.51 | 0.55 | 0.00 | 0.01 | 0.00 | 1.243 | 0.220 | 28.83 | 2.1 |
| 13.0 | 1.51 | 1.51 | 1.56 | 0.01 | -0.01 | 0.01 | 0.59 | 0.51 | 0.58 | 0.00 | 0.01 | 0.01 | 1.255 | 0.223 | 29.33 | 2.2 |
| 13.1 | 1.49 | 1.57 | 1.55 | 0.00 | -0.01 | 0.00 | 0.56 | 0.53 | 0.58 | 0.01 | 0.00 | 0.01 | 1.259 | 0.221 | 29.34 | 2.3 |
| 13.2 | 1.54 | 1.62 | 1.57 | -0.01 | 0.00 | 0.00 | 0.56 | 0.60 | 0.61 | 0.01 | -0.01 | 0.00 | 1.277 | 0.232 | 31.02 | 2.5 |
| 13.3 | 1.55 | 1.60 | 1.55 | 0.00 | 0.00 | -0.01 | 0.56 | 0.63 | 0.62 | 0.00 | 0.00 | 0.00 | 1.273 | 0.237 | 31.97 | 2.5 |
| 13.4 | 1.58 | 1.59 | 1.54 | -0.01 | 0.00 | -0.01 | 0.53 | 0.62 | 0.58 | 0.00 | -0.01 | 0.00 | 1.274 | 0.227 | 30.80 | 2.4 |
| 13.5 | 1.66 | 1.65 | 1.60 | 0.02 | 0.00 | -0.01 | 0.56 | 0.68 | 0.56 | 0.00 | 0.00 | -0.03 | 1.300 | 0.230 | 31.47 | 2.7 |
| 13.6 | 1.70 | 1.61 | 1.61 | -0.01 | 0.01 | 0.03 | 0.64 | 0.73 | 0.56 | 0.00 | -0.01 | -0.04 | 1.305 | 0.247 | 34.02 | 2.9 |
| 13.7 | 1.66 | 1.67 | 1.69 | 0.00 | 0.00 | 0.05 | 0.68 | 0.73 | 0.58 | 0.00 | 0.00 | 0.00 | 1.317 | 0.252 | 35.05 | 3.0 |
| 13.8 | 1.68 | 1.57 | 1.73 | -0.01 | 0.00 | 0.04 | 0.72 | 0.83 | 0.68 | -0.01 | 0.00 | 0.03 | 1.318 | 0.281 | 39.35 | 3.3 |
| 13.9 | 1.63 | 1.52 | 1.69 | 0.00 | 0.00 | 0.02 | 0.75 | 0.81 | 0.74 | -0.01 | 0.00 | 0.05 | 1.304 | 0.293 | 41.35 | 3.3 |
| 14.0 | 1.58 | 1.51 | 1.62 | 0.00 | 0.01 | -0.02 | 0.75 | 0.75 | 0.74 | -0.01 | 0.00 | 0.05 | 1.286 | 0.290 | 41.13 | 3.1 |
| 14.1 | 1.59 | 1.51 | 1.64 | 0.01 | 0.00 | -0.04 | 0.72 | 0.80 | 0.73 | -0.01 | 0.00 | 0.01 | 1.290 | 0.292 | 41.69 | 3.2 |
| 14.2 | 1.57 | 1.40 | 1.62 | 0.01 | 0.01 | -0.02 | 0.73 | 0.80 | 0.73 | 0.00 | 0.01 | 0.00 | 1.271 | 0.296 | 42.62 | 3.1 |
| 14.3 | 1.55 | 1.36 | 1.62 | 0.01 | 0.00 | -0.03 | 0.70 | 0.67 | 0.78 | 0.01 | 0.01 | -0.02 | 1.261 | 0.284 | 41.14 | 2.9 |
| 14.4 | 1.56 | 1.44 | 1.56 | 0.00 | 0.00 | -0.01 | 0.67 | 0.57 | 0.73 | 0.01 | 0.01 | -0.03 | 1.261 | 0.261 | 38.05 | 2.6 |
| 14.5 | 1.62 | 1.50 | 1.58 | 0.00 | -0.01 | 0.01 | 0.65 | 0.57 | 0.71 | 0.00 | 0.00 | -0.03 | 1.278 | 0.253 | 37.15 | 2.7 |
| 14.6 | 1.62 | 1.56 | 1.58 | 0.01 | 0.00 | 0.03 | 0.69 | 0.58 | 0.69 | 0.00 | -0.01 | -0.02 | 1.285 | 0.254 | 37.58 | 2.8 |
| 14.7 | 1.65 | 1.61 | 1.65 | 0.00 | 0.00 | 0.02 | 0.69 | 0.61 | 0.67 | 0.00 | -0.01 | 0.00 | 1.304 | 0.251 | 37.37 | 2.9 |
| 14.8 | 1.65 | 1.64 | 1.67 | 0.01 | 0.00 | 0.02 | 0.74 | 0.66 | 0.72 | 0.00 | 0.01 | 0.01 | 1.314 | 0.269 | 40.35 | 3.2 |
| 14.9 | 1.64 | 1.58 | 1.67 | 0.00 | -0.01 | 0.00 | 0.73 | 0.76 | 0.75 | 0.01 | 0.00 | 0.02 | 1.309 | 0.286 | 43.18 | 3.3 |
| 15.0 | 1.63 | 1.55 | 1.62 | 0.00 | 0.00 | 0.00 | 0.77 | 0.66 | 0.80 | 0.01 | -0.01 | 0.01 | 1.297 | 0.286 | 43.49 | 3.2 |
| 15.1 | 1.61 | 1.60 | 1.64 | 0.00 | 0.00 | 0.00 | 0.76 | 0.67 | 0.77 | 0.00 | 0.01 | 0.00 | 1.302 | 0.281 | 43.01 | 3.2 |
| 15.2 | 1.62 | 1.62 | 1.62 | 0.00 | -0.01 | 0.01 | 0.74 | 0.70 | 0.76 | 0.00 | 0.01 | 0.00 | 1.304 | 0.282 | 43.40 | 3.2 |
| 15.3 | 1.64 | 1.64 | 1.64 | 0.00 | 0.00 | 0.00 | 0.77 | 0.73 | 0.80 | 0.01 | -0.01 | 0.01 | 1.313 | 0.291 | 45.16 | 3.4 |
| 15.4 | 1.61 | 1.57 | 1.60 | -0.01 | 0.00 | 0.00 | 0.80 | 0.83 | 0.82 | 0.01 | 0.01 | 0.01 | 1.301 | 0.313 | 48.92 | 3.5 |
| 15.5 | 1.59 | 1.48 | 1.59 | -0.01 | -0.01 | -0.01 | 0.82 | 0.73 | 0.82 | 0.00 | -0.01 | 0.00 | 1.284 | 0.308 | 48.44 | 3.3 |
| 15.6 | 1.55 | 1.51 | 1.56 | 0.00 | 0.01 | -0.01 | 0.77 | 0.69 | 0.82 | -0.01 | 0.00 | -0.01 | 1.276 | 0.298 | 47.15 | 3.1 |
| 15.7 | 1.50 | 1.50 | 1.47 | 0.01 | -0.01 | 0.01 | 0.77 | 0.69 | 0.79 | 0.00 | 0.01 | 0.02 | 1.258 | 0.298 | 47.43 | 3.0 |
| 15.8 | 1.57 | 1.53 | 1.52 | 0.00 | 0.01 | -0.01 | 0.66 | 0.60 | 0.68 | 0.01 | -0.01 | 0.01 | 1.266 | 0.255 | 40.90 | 2.6 |
| 15.9 | 1.64 | 1.62 | 1.60 | 0.00 | 0.00 | -0.02 | 0.67 | 0.60 | 0.65 | 0.00 | 0.00 | 0.01 | 1.296 | 0.247 | 39.73 | 2.8 |
| 16.0 | 1.67 | 1.69 | 1.66 | -0.01 | 0.00 | -0.02 | 0.75 | 0.63 | 0.70 | 0.01 | 0.01 | -0.01 | 1.321 | 0.264 | 42.76 | 3.2 |
| 16.1 | 1.69 | 1.67 | 1.69 | -0.01 | -0.01 | -0.02 | 0.78 | 0.67 | 0.76 | 0.01 | -0.01 | 0.00 | 1.326 | 0.278 | 45.36 | 3.3 |
| 16.2 | 1.67 | 1.74 | 1.64 | 0.00 | 0.00 | -0.01 | 0.80 | 0.72 | 0.77 | -0.03 | -0.01 | -0.03 | 1.329 | 0.287 | 47.17 | 3.5 |
| 16.3 | 1.65 | 1.71 | 1.64 | 0.01 | 0.01 | 0.00 | 0.80 | 0.78 | 0.76 | -0.02 | 0.00 | -0.01 | 1.325 | 0.294 | 48.53 | 3.5 |
| 16.4 | 1.65 | 1.72 | 1.67 | 0.02 | 0.00 | -0.02 | 0.80 | 0.77 | 0.74 | 0.00 | -0.01 | -0.01 | 1.329 | 0.290 | 48.19 | 3.5 |
| 16.5 | 1.66 | 1.73 | 1.72 | 0.01 | 0.00 | 0.03 | 0.76 | 0.76 | 0.77 | 0.01 | 0.00 | -0.03 | 1.336 | 0.286 | 47.80 | 3.5 |
| 16.6 | 1.71 | 1.79 | 1.74 | 0.00 | 0.00 | 0.02 | 0.81 | 0.85 | 0.82 | 0.00 | 0.01 | -0.01 | 1.356 | 0.305 | 51.33 | 3.9 |
| 16.7 | 1.70 | 1.71 | 1.71 | -0.02 | 0.01 | 0.03 | 0.83 | 0.90 | 0.84 | 0.00 | 0.00 | 0.02 | 1.344 | 0.319 | 54.01 | 3.9 |
| 16.8 | 1.73 | 1.63 | 1.75 | 0.01 | -0.01 | 0.01 | 0.85 | 1.01 | 0.90 | -0.02 | 0.01 | 0.01 | 1.349 | 0.341 | 58.11 | 4.2 |
| 16.9 | 1.72 | 1.60 | 1.69 | 0.01 | -0.02 | 0.02 | 0.93 | 0.93 | 0.92 | 0.00 | 0.00 | 0.01 | 1.337 | 0.346 | 59.27 | 4.2 |
| 17.0 | 1.66 | 1.60 | 1.70 | 0.01 | 0.00 | 0.02 | 0.95 | 0.91 | 0.93 | 0.01 | -0.02 | 0.02 | 1.332 | 0.350 | 60.28 | 4.2 |
| 17.5 | 1.59 | 1.58 | 1.60 | 0.01 | -0.01 | 0.00 | 0.95 | 0.86 | 0.98 | 0.00 | 0.03 | -0.01 | 1.310 | 0.354 | 62.84 | 4.1 |
| 18.0 | 1.64 | 1.56 | 1.58 | 0.00 | -0.01 | 0.01 | 1.02 | 0.98 | 1.04 | 0.03 | -0.02 | 0.01 | 1.319 | 0.384 | 70.01 | 4.5 |
| 18.5 | 1.68 | 1.62 | 1.69 | 0.00 | 0.00 | 0.00 | 1.00 | 0.86 | 1.00 | -0.01 | 0.00 | -0.01 | 1.338 | 0.356 | 66.78 | 4.3 |
| 19.0 | 1.70 | 1.60 | 1.78 | 0.01 | 0.00 | -0.01 | 1.01 | 0.98 | 1.00 | 0.01 | 0.01 | 0.01 | 1.353 | 0.369 | 71.15 | 4.6 |
| 19.5 | 1.46 | 1.39 | 1.48 | -0.04 | 0.03 | 0.00 | 1.44 | 1.08 | 1.35 | 0.00 | 0.05 | 0.01 | 1.299 | 0.495 | 97.88 | 6.1 |
| 20.0 | 1.64 | 1.74 | 1.70 | 0.00 | -0.02 | 0.02 | 1.43 | 1.40 | 1.43 | -0.01 | -0.03 | 0.00 | 1.396 | 0.508 | 103.03 | 6.9 |
| 20.5 | 1.30 | 1.54 | 1.39 | -0.01 | 0.00 | -0.01 | 1.37 | 1.31 | 1.45 | -0.02 | 0.01 | -0.01 | 1.300 | 0.530 | 110.05 | 6.7 |
| 21.0 | 1.20 | 1.43 | 1.15 | -0.02 | -0.02 | 0.02 | 1.33 | 1.65 | 1.32 | 0.01 | 0.01 | 0.01 | 1.259 | 0.570 | 121.37 | 7.2 |
| 21.5 | 1.20 | 1.11 | 1.18 | 0.03 | 0.00 | 0.04 | 1.52 | 1.75 | 1.49 | 0.00 | -0.03 | 0.00 | 1.251 | 0.634 | 138.20 | 8.5 |
| 22.0 | 0.86 | 0.65 | 0.95 | -0.01 | -0.03 | -0.05 | 1.65 | 1.65 | 1.73 | 0.05 | 0.03 | -0.06 | 1.159 | 0.722 | 161.10 | 10.6 |
| 22.5 | 0.71 | 0.52 | 0.66 | -0.01 | 0.03 | 0.01 | 1.58 | 1.32 | 1.54 | 0.00 | 0.02 | 0.01 | 1.059 | 0.700 | 159.71 | 10.5 |
| 23.0 | 0.41 | 0.61 | 0.44 | -0.04 | 0.03 | -0.02 | 1.39 | 1.26 | 1.41 | 0.00 | 0.02 | 0.01 | 0.983 | 0.689 | 160.53 | 10.8 |
| 23.5 | 0.40 | 0.50 | 0.39 | 0.01 | -0.01 | -0.01 | 1.19 | 1.19 | 1.18 | -0.01 | -0.01 | 0.02 | 0.921 | 0.645 | 153.66 | 10.3 |
| 24.0 | 0.41 | 0.38 | 0.39 | -0.04 | 0.01 | 0.00 | 1.02 | 1.08 | 1.04 | -0.01 | -0.01 | -0.02 | 0.869 | 0.603 | 146.75 | 9.9 |
| 24.5 | 0.45 | 0.39 | 0.43 | 0.01 | -0.01 | -0.01 | 1.01 | 0.96 | 0.94 | 0.00 | -0.02 | 0.02 | 0.860 | 0.563 | 139.77 | 8.9 |
| 25.0 | 0.38 | 0.39 | 0.37 | -0.01 | 0.01 | 0.02 | 0.87 | 0.84 | 0.86 | 0.01 | 0.03 | -0.01 | 0.813 | 0.528 | 133.90 | 8.8 |

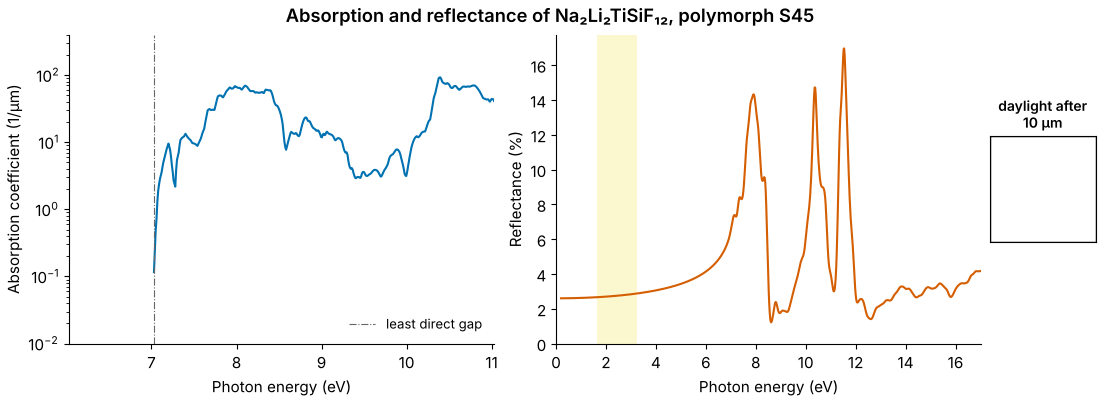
The absorption coefficient of the mean permittivity (left), and the reflectance face on as a mean over polarisations, smoothed by 0.05 eV (middle), moved up by 1.73 eV to HSE06's gap. Yellow marks the visible range. The square is the colour of daylight after 10 µm of the crystal, with no loss to reflection.

Daylight that has passed 10 µm of the crystal has the CIELAB coordinates L* 100, a* 0, b* 0, which is colourless. With no shift it has L* 100, a* 0, b* 0, which is colourless. Daylight and the eye are the CIE's standards, D65 and the observer of 1931.

These are the most prominent peaks of the mean ε₂ between bands below 17 eV, after smoothing by 0.1 eV. The shares are those of the transitions within 0.25 eV of each, by the shells on which they start and end.

| Energy (eV) | ε₂ | Largest shares |
| --- | --- | --- |
| 7.94 | 2.51 | F p → Ti d 85% and F p → F p 12% |
| 10.44 | 2.16 | F p → Ti d 78% and F p → F p 17% |
| 11.50 | 2.39 | F p → Ti d 71% and F p → F p 16% |
| 15.44 | 0.79 | F p → F p 40%, F p → F s 20% and F p → Si s 11% |

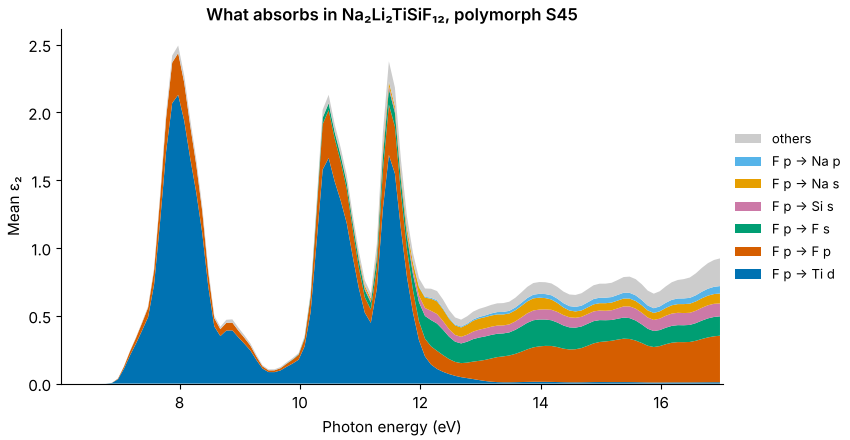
The mean ε₂, moved up by 1.73 eV to HSE06's gap, smoothed by 0.1 eV and split by the shells on which its transitions start and end. The shares are those at the coarser mesh's points, by the states' weights in the atoms' spheres.

#### Energy loss and films

A fast electron loses energy in proportion to −Im(1/ε), which peaks at a plasmon, where ε₁ passes through zero. A peak at which ε₁ stays far from zero comes from transitions between bands, and the main plasmon can lie above the range shown. Local fields, which are left out, move such peaks, and transitions above 30 eV count here only by their static part. The curve is highest near the end of its range, and isn't reliable there, since local fields can damp such a rise strongly and the calculated bands are running out.

A free-standing film of thickness d passes the share |(1 − r²) e^(iδ) / (1 − r² e^(2iδ))|² of the light, with r = (√ε − 1)/(√ε + 1) and δ = 2π √ε d/λ. The table gives it in %, for the mean permittivity.

| Wavelength (nm) | 50 nm | 200 nm | 1000 nm |
| --- | --- | --- | --- |
| 193 | 93.6 | 92.4 | 98.5 |
| 248 | 88.0 | 89.7 | 92.4 |
| 355 | 89.9 | 89.7 | 99.8 |
| 405 | 91.3 | 90.4 | 99.6 |
| 486 | 93.3 | 97.6 | 94.7 |
| 589 | 95.0 | 99.7 | 94.1 |
| 656 | 95.8 | 97.7 | 94.8 |
| 1064 | 98.3 | 90.0 | 91.0 |
| 1550 | 99.2 | 91.8 | 96.0 |
| 2500 | 99.7 | 95.7 | 98.8 |

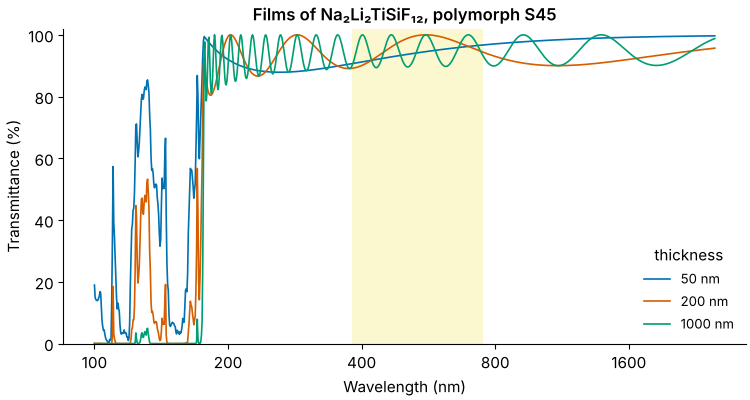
The transmittance of free-standing films of fine grains, with their interference fringes, moved up by 1.73 eV to HSE06's gap. Yellow marks the visible range.

#### Refractive index

Under the gap the principal indices are the roots of the tensor's eigenvalues, and the birefringence is the greatest less the least. The lattice's part, which lowers the index in the infrared, is left out.

| Wavelength (nm) | Least | Middle | Greatest | Mean | Birefringence |
| --- | --- | --- | --- | --- | --- |
| 193 | 1.551 | 1.552 | 1.554 | 1.552 | 0.002 |
| 248 | 1.451 | 1.456 | 1.457 | 1.455 | 0.005 |
| 355 | 1.410 | 1.414 | 1.415 | 1.413 | 0.006 |
| 405 | 1.402 | 1.407 | 1.408 | 1.406 | 0.006 |
| 486 | 1.395 | 1.400 | 1.401 | 1.399 | 0.006 |
| 589 | 1.390 | 1.395 | 1.396 | 1.394 | 0.006 |
| 656 | 1.389 | 1.393 | 1.394 | 1.392 | 0.006 |
| 1064 | 1.384 | 1.389 | 1.390 | 1.387 | 0.006 |
| 1550 | 1.382 | 1.387 | 1.388 | 1.386 | 0.006 |
| 2500 | 1.381 | 1.386 | 1.387 | 1.385 | 0.006 |
| 5000 | 1.381 | 1.386 | 1.387 | 1.385 | 0.006 |

The Abbe number is (n₅₈₉ − 1)/(n₄₈₆ − n₆₅₆) = 0.3940/0.00665 = 59. Infrared phonons and excitons, which are missing, would both lower it.

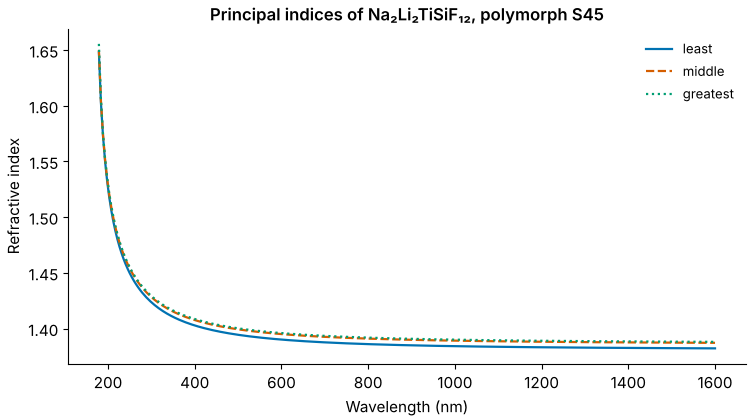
The three principal refractive indices where the crystal doesn't absorb by direct transitions, moved up by 1.73 eV to HSE06's gap. The lattice's part is left out.

Up to 5.27 eV the mean permittivity fits Sellmeier's form n² = 1.4598 + 0.4575 λ²/(λ² − 0.01861), with λ in µm, and misses by 2.0e-04 as a root mean square. From it come the group index, n − λ dn/dλ, and the dispersion of the group velocity, λ³/(2πc²) d²n/dλ². The lattice's part, which turns the dispersion negative in the infrared, is left out.

| Wavelength (nm) | Index | Group index | Dispersion (fs²/mm) |
| --- | --- | --- | --- |
| 248 | 1.455 | 1.650 | 396 |
| 355 | 1.413 | 1.479 | 151 |
| 405 | 1.406 | 1.453 | 117 |
| 486 | 1.399 | 1.429 | 87 |
| 589 | 1.394 | 1.414 | 66 |
| 656 | 1.392 | 1.408 | 57 |
| 1064 | 1.387 | 1.393 | 32 |
| 1550 | 1.386 | 1.389 | 22 |
| 2500 | 1.385 | 1.386 | 13 |

#### Excitons

The band structure's run gave the edges' curvatures along x, y and z, as inverse masses in units of the free electron's: 0.068, 0.021, 0.121 for holes and -0.003, 0.068, -0.008 for electrons. Their means are 0.070 and 0.019, so the reduced mass is μ = 1/(0.070 + 0.019) = 11.236. With the electronic permittivity ε = 1.92, the hydrogen model binds an exciton by 13.606 eV × μ/ε² = 41598 meV, at a radius of 0.529 Å × ε/μ = 0.1 Å. That radius is under 8 Å, the least at which the model is trusted here, so the number only says that the exciton is tightly bound.

#### Error bars

Each value was found again from the coarser mesh's spectrum, and with the gap raised by its own error bar. Its error bar is the root of the sum of the two changes' squares. That covers the sampling of the Brillouin zone alone. The last column has each value with r²SCAN+rVV10's own gap, and so shows how much it hangs on the functional. Neither covers excitons, local fields or the lattice's motion.

|  | Finer mesh | Coarser mesh | Gap raised by its error bar | ± | With no shift |
| --- | --- | --- | --- | --- | --- |
| Mean electronic permittivity after the shift | 1.917 | 1.913 | 1.917 | 0.005 | 2.050 |
| Least principal permittivity | 1.907 | 1.904 | 1.907 | 0.004 | 2.039 |
| Greatest principal permittivity | 1.923 | 1.918 | 1.923 | 0.005 | 2.056 |
| Mean index at 589 nm | 1.3940 | 1.3923 | 1.3940 | 0.0017 | 1.4486 |
| Birefringence at 589 nm without local fields | 0.0058 | 0.0053 | 0.0058 | 0.0005 | 0.0059 |
| Abbe number | 59.2 | 59.5 | 59.2 | 0.3 | 35.9 |
| Energy at which absorption first reaches 1 per µm (eV) | 7.064 | 7.058 | 7.065 | 0.007 | 5.344 |
| Absorption 0.5 eV above the least direct gap (1/µm) | 9.06 | 10.05 | 9.07 | 0.98 | 6.88 |
| Absorption 1 eV above the least direct gap (1/µm) | 64.49 | 56.63 | 64.48 | 7.86 | 50.70 |
| Reflectance at 589 nm (%) | 2.71 | 2.69 | 2.71 | 0.02 | 3.36 |

The error bar of HSE06's gaps is the 0.0003 eV between its two meshes, and covers the mesh alone.

#### Limits

The shift rests on HSE06. Another hybrid can give another gap, which the error bars don't cover.

The exciton's radius is too small for the hydrogen model, so its binding is only a rough size.

Local fields differ between the axes, so they can change the birefringence by far more than its error bar here. A self-consistent response to a field includes them, and this spectrum doesn't.

HSE06's gap may not have fully settled, since a run with more cycles gives a slightly different one. The error bars don't cover that.



Further known sources of error: the limited number of empty bands; the electrons' incomplete convergence.

## Carrier masses of Na2Li2TiSiF12 (S45)

The bands are VASP's, in r²SCAN, with a Hubbard U where the polymorph has one.

The values are those of state S45, which stands for the polymorph.

### The bands

The cell, in Å, is the one relaxed in r²SCAN+rVV10, with 54 atoms. Tensors below are in its Cartesian frame, directions in square brackets are the nearest short multiples of its vectors, within 8°, and k-points are fractions of its reciprocal vectors.

```
    8.5276    -0.0005    -0.0010
   -0.0013     9.6888    -0.0008
   -4.2634    -4.8442     7.3854
```

The density was found in r²SCAN without spin–orbit coupling, in VASP, with plane waves to 500 eV on a 4×3×4 mesh. rVV10, which serves the forces, is left out.

VASP printed these iterations, with the energy, its change and the residuals:

```
       N       E                     dE             d eps       ncg     rms          rms(c)
DAV:   1    -0.415566995554E+03   -0.41557E+03   -0.76769E+00 18330   0.164E+01    0.551E+00
DAV:   2    -0.415056647892E+03    0.51035E+00   -0.13250E+00 21555   0.102E+01    0.337E+00
DAV:   3    -0.415037689588E+03    0.18958E-01   -0.14094E-01 22395   0.309E+00    0.220E+00
DAV:   4    -0.415041438985E+03   -0.37494E-02   -0.51952E-02 22275   0.118E+00    0.381E-01
DAV:   5    -0.415039581412E+03    0.18576E-02   -0.86151E-03 21765   0.703E-01    0.168E-01
DAV:   6    -0.415040159513E+03   -0.57810E-03   -0.16373E-03 20985   0.181E-01    0.871E-02
DAV:   7    -0.415040260108E+03   -0.10060E-03   -0.68955E-05  9645   0.986E-02    0.608E-02
DAV:   8    -0.415040383547E+03   -0.12344E-03   -0.68090E-05  9000   0.680E-02    0.170E-02
DAV:   9    -0.415040401670E+03   -0.18123E-04   -0.53156E-05  8505   0.789E-02    0.471E-03
DAV:  10    -0.415040407270E+03   -0.56007E-05   -0.12354E-05  8580   0.332E-02
   1 F= -.41504041E+03 E0= -.41504041E+03  d E =-.173606E-42
```

Transport needs the bands' slopes within a few kT of each edge, which a uniform mesh smooths over where a valley is narrow. So the levels were found on a 6×6×6 mesh. No band bends sharply enough near an edge to need a finer spacing there. The mesh has 112 distinct k-points. 50 valence and 9 conduction bands come within 1.2 eV of the edges, and BoltzTraP2 fitted each by a Fourier series that reaches 90 Å in real space. The density, the levels and the fit took 1208 s on 60 CPUs (AMD EPYC).

These are the levels in eV that VASP returned at those k-points, beginning with the nearest to either edge. V1 is the highest valence level and C1 the lowest conduction level.

| k | V3 | V2 | V1 | C1 | C2 | C3 |
| --- | --- | --- | --- | --- | --- | --- |
| (0.333, 0, 0.5) | −1.9430 | −1.9151 | −1.8855 | 3.4181 | 3.4230 | 3.4493 |
| (0.5, 0, 0.5) | −1.9508 | −1.9176 | −1.8770 | 3.4181 | 3.4241 | 3.4491 |
| (0, 0, 0.5) | −1.9459 | −1.9152 | −1.8787 | 3.4184 | 3.4194 | 3.4494 |
| (0, 0.167, 0.333) | −1.9394 | −1.9139 | −1.8797 | 3.4184 | 3.4261 | 3.4535 |
| (0.167, 0, 0.5) | −1.9459 | −1.9128 | −1.8869 | 3.4184 | 3.4207 | 3.4494 |
| (0, 0.167, 0.5) | −1.9376 | −1.9132 | −1.8806 | 3.4185 | 3.4258 | 3.4537 |
| (0.167, 0, −0.333) | −1.9464 | −1.9034 | −1.8886 | 3.4185 | 3.4219 | 3.4449 |
| (0.333, 0, 0.333) | −1.9323 | −1.9210 | −1.8951 | 3.4185 | 3.4217 | 3.4513 |
| (0.167, 0.167, 0.333) | −1.9426 | −1.9160 | −1.8860 | 3.4187 | 3.4263 | 3.4557 |
| (0.333, 0, −0.333) | −1.9486 | −1.9113 | −1.8813 | 3.4187 | 3.4234 | 3.4462 |
| (0.5, 0, 0.333) | −1.9444 | −1.9148 | −1.8855 | 3.4187 | 3.4233 | 3.4495 |
| (0, 0, 0.167) | −1.9381 | −1.9023 | −1.8911 | 3.4188 | 3.4219 | 3.4411 |
| (0, 0, 0.333) | −1.9455 | −1.9092 | −1.8822 | 3.4188 | 3.4202 | 3.4464 |
| (0.333, 0, 0.167) | −1.9388 | −1.9133 | −1.8881 | 3.4188 | 3.4217 | 3.4501 |
| (0.5, 0, 0) | −1.9394 | −1.9143 | −1.8809 | 3.4188 | 3.4225 | 3.4503 |
| (0, 0, 0) | −1.9304 | −1.9025 | −1.8984 | 3.4189 | 3.4227 | 3.4388 |
| (0.167, 0, 0.333) | −1.9429 | −1.9129 | −1.8874 | 3.4189 | 3.4200 | 3.4497 |
| (0.167, −0.167, 0.5) | −1.9342 | −1.9142 | −1.8880 | 3.4189 | 3.4261 | 3.4552 |
| (0.167, −0.167, −0.333) | −1.9372 | −1.9055 | −1.8891 | 3.4190 | 3.4271 | 3.4523 |
| (0.5, 0, 0.167) | −1.9399 | −1.9108 | −1.8893 | 3.4191 | 3.4224 | 3.4501 |
| (0.167, 0, −0.167) | −1.9378 | −1.9021 | −1.8922 | 3.4192 | 3.4225 | 3.4411 |
| (0, 0.167, 0.167) | −1.9359 | −1.9073 | −1.8848 | 3.4193 | 3.4268 | 3.4488 |
| (0.167, 0.167, 0.5) | −1.9389 | −1.9096 | −1.8866 | 3.4193 | 3.4265 | 3.4530 |
| (0.333, 0.167, 0.333) | −1.9396 | −1.9194 | −1.8890 | 3.4193 | 3.4273 | 3.4565 |
| (0.167, 0.167, 0.167) | −1.9420 | −1.9095 | −1.8869 | 3.4194 | 3.4263 | 3.4531 |
| (0.167, −0.167, 0.333) | −1.9341 | −1.9054 | −1.8906 | 3.4195 | 3.4259 | 3.4532 |
| (0.333, 0.167, 0.167) | −1.9397 | −1.9171 | −1.8907 | 3.4195 | 3.4269 | 3.4568 |
| (0, 0.167, −0.333) | −1.9358 | −1.9041 | −1.8869 | 3.4196 | 3.4261 | 3.4493 |
| (0.167, −0.167, −0.167) | −1.9353 | −1.9002 | −1.8916 | 3.4196 | 3.4277 | 3.4478 |
| (0.333, −0.167, −0.333) | −1.9408 | −1.9099 | −1.8835 | 3.4196 | 3.4282 | 3.4526 |
| (0.167, 0, 0) | −1.9366 | −1.9005 | −1.8942 | 3.4197 | 3.4218 | 3.4414 |
| (0.167, 0, 0.167) | −1.9419 | −1.9028 | −1.8899 | 3.4197 | 3.4203 | 3.4455 |
| (0.333, 0, 0) | −1.9405 | −1.9087 | −1.8847 | 3.4197 | 3.4217 | 3.4471 |
| (0.333, −0.167, 0.5) | −1.9315 | −1.9130 | −1.8941 | 3.4197 | 3.4272 | 3.4556 |
| (0.5, 0.167, 0.333) | −1.9431 | −1.9158 | −1.8800 | 3.4197 | 3.4284 | 3.4545 |
| (0.333, 0, −0.167) | −1.9433 | −1.9013 | −1.8914 | 3.4199 | 3.4221 | 3.4454 |
| (0.333, 0.167, 0.5) | −1.9408 | −1.9158 | −1.8806 | 3.4199 | 3.4277 | 3.4531 |
| (0.333, −0.167, 0.333) | −1.9277 | −1.9135 | −1.8960 | 3.4200 | 3.4263 | 3.4564 |
| (0.5, 0.167, 0.167) | −1.9400 | −1.9123 | −1.8895 | 3.4200 | 3.4275 | 3.4555 |
| (0, 0.167, 0) | −1.9278 | −1.9053 | −1.8924 | 3.4201 | 3.4274 | 3.4448 |
| (0.5, 0.167, 0.5) | −1.9439 | −1.9163 | −1.8801 | 3.4201 | 3.4282 | 3.4541 |
| (0, 0.167, −0.167) | −1.9302 | −1.9029 | −1.8936 | 3.4202 | 3.4271 | 3.4451 |
| (0.167, −0.167, 0.167) | −1.9344 | −1.9021 | −1.8912 | 3.4202 | 3.4264 | 3.4487 |
| (0.333, −0.167, 0.167) | −1.9349 | −1.9108 | −1.8851 | 3.4202 | 3.4264 | 3.4540 |
| (0.5, 0.167, 0) | −1.9374 | −1.9134 | −1.8832 | 3.4202 | 3.4271 | 3.4557 |
| (0.167, −0.167, 0) | −1.9320 | −1.9016 | −1.8940 | 3.4203 | 3.4273 | 3.4463 |
| (0.333, 0.167, 0) | −1.9360 | −1.9108 | −1.8847 | 3.4203 | 3.4267 | 3.4538 |
| (0.333, −0.167, −0.167) | −1.9396 | −1.9061 | −1.8865 | 3.4203 | 3.4279 | 3.4509 |
| (0.167, 0.167, −0.333) | −1.9368 | −1.9065 | −1.8872 | 3.4204 | 3.4268 | 3.4483 |
| (0.167, 0.167, 0) | −1.9359 | −1.9038 | −1.8897 | 3.4205 | 3.4265 | 3.4483 |
| (0.5, 0.167, −0.167) | −1.9350 | −1.9113 | −1.8850 | 3.4206 | 3.4268 | 3.4553 |
| (0.333, −0.167, 0) | −1.9369 | −1.9067 | −1.8875 | 3.4207 | 3.4269 | 3.4515 |
| (0.5, 0.167, −0.333) | −1.9349 | −1.9072 | −1.8941 | 3.4208 | 3.4270 | 3.4548 |
| (0.167, 0.167, −0.167) | −1.9324 | −1.9022 | −1.8930 | 3.4210 | 3.4269 | 3.4462 |
| (0.333, 0.167, −0.333) | −1.9421 | −1.9083 | −1.8849 | 3.4212 | 3.4273 | 3.4506 |
| (0.333, 0.167, −0.167) | −1.9379 | −1.9010 | −1.8912 | 3.4215 | 3.4266 | 3.4511 |
| (0.5, 0.333, 0.333) | −1.9373 | −1.9097 | −1.8807 | 3.4259 | 3.4374 | 3.4551 |
| (0, 0.333, 0.333) | −1.9257 | −1.9122 | −1.8815 | 3.4243 | 3.4358 | 3.4557 |
| (0, 0.333, 0.167) | −1.9265 | −1.9103 | −1.8825 | 3.4247 | 3.4360 | 3.4555 |
| (0.333, 0.333, 0.5) | −1.9327 | −1.9120 | −1.8827 | 3.4263 | 3.4366 | 3.4554 |
| (0.167, 0.333, 0.333) | −1.9287 | −1.9114 | −1.8869 | 3.4246 | 3.4359 | 3.4571 |
| (0.167, −0.333, −0.333) | −1.9257 | −1.9084 | −1.8894 | 3.4247 | 3.4360 | 3.4552 |
| (0, 0.333, 0.5) | −1.9227 | −1.9085 | −1.8848 | 3.4248 | 3.4352 | 3.4559 |
| (0.167, 0.333, 0.167) | −1.9336 | −1.9105 | −1.8867 | 3.4248 | 3.4357 | 3.4573 |
| (0.167, −0.333, 0.5) | −1.9216 | −1.9104 | −1.8902 | 3.4249 | 3.4350 | 3.4559 |
| (0.5, 0.333, −0.167) | −1.9320 | −1.9065 | −1.8841 | 3.4267 | 3.4350 | 3.4581 |
| (0.167, −0.333, −0.167) | −1.9255 | −1.9026 | −1.8901 | 3.4254 | 3.4367 | 3.4548 |
| (0.333, 0.333, 0.167) | −1.9400 | −1.9129 | −1.8905 | 3.4254 | 3.4363 | 3.4585 |
| (0.333, 0.333, 0.333) | −1.9311 | −1.9138 | −1.8848 | 3.4254 | 3.4368 | 3.4566 |
| (0.333, −0.333, −0.333) | −1.9293 | −1.9053 | −1.8907 | 3.4255 | 3.4368 | 3.4549 |
| (0.167, 0.333, 0.5) | −1.9245 | −1.9094 | −1.8865 | 3.4256 | 3.4359 | 3.4561 |
| (0, 0.5, 0) | −1.9182 | −1.9100 | −1.8846 | 3.4333 | 3.4365 | 3.4555 |
| (0.333, −0.333, 0.5) | −1.9222 | −1.9089 | −1.8999 | 3.4258 | 3.4356 | 3.4558 |
| (0, 0.333, 0) | −1.9220 | −1.9084 | −1.8864 | 3.4259 | 3.4361 | 3.4552 |
| (0, 0.333, −0.333) | −1.9228 | −1.9042 | −1.8887 | 3.4259 | 3.4352 | 3.4556 |
| (0.167, −0.333, 0.333) | −1.9232 | −1.9037 | −1.8907 | 3.4259 | 3.4345 | 3.4565 |
| (0.167, 0.333, 0) | −1.9284 | −1.9075 | −1.8873 | 3.4260 | 3.4355 | 3.4568 |
| (0.333, 0.333, 0) | −1.9330 | −1.9090 | −1.8875 | 3.4260 | 3.4354 | 3.4585 |
| (0.5, 0.333, 0.167) | −1.9365 | −1.9096 | −1.8862 | 3.4260 | 3.4368 | 3.4567 |
| (0.333, −0.333, −0.167) | −1.9327 | −1.9044 | −1.8862 | 3.4261 | 3.4369 | 3.4549 |
| (0.333, −0.333, 0.333) | −1.9265 | −1.9071 | −1.8913 | 3.4262 | 3.4346 | 3.4571 |
| (0, 0.5, 0.167) | −1.9216 | −1.9072 | −1.8852 | 3.4331 | 3.4365 | 3.4554 |
| (0.5, 0.5, 0.167) | −1.9355 | −1.9031 | −1.8852 | 3.4333 | 3.4379 | 3.4555 |
| (0.167, −0.333, 0) | −1.9263 | −1.9020 | −1.8914 | 3.4264 | 3.4362 | 3.4549 |
| (0.5, 0.333, 0.5) | −1.9299 | −1.9105 | −1.8889 | 3.4264 | 3.4365 | 3.4554 |
| (0, 0.333, −0.167) | −1.9224 | −1.9056 | −1.8899 | 3.4265 | 3.4359 | 3.4551 |
| (0.5, 0.333, 0) | −1.9362 | −1.9089 | −1.8873 | 3.4265 | 3.4356 | 3.4582 |
| (0.167, 0.333, −0.333) | −1.9252 | −1.9071 | −1.8884 | 3.4266 | 3.4358 | 3.4554 |
| (0.167, −0.333, 0.167) | −1.9266 | −1.9035 | −1.8906 | 3.4267 | 3.4350 | 3.4559 |
| (0.167, 0.333, −0.167) | −1.9252 | −1.9049 | −1.8904 | 3.4268 | 3.4355 | 3.4559 |
| (0.333, −0.333, 0.167) | −1.9303 | −1.9074 | −1.8857 | 3.4268 | 3.4346 | 3.4575 |
| (0.5, 0.333, −0.333) | −1.9269 | −1.9040 | −1.8945 | 3.4269 | 3.4353 | 3.4569 |
| (0.333, 0.333, −0.167) | −1.9289 | −1.9045 | −1.8885 | 3.4270 | 3.4351 | 3.4574 |
| (0.333, −0.333, 0) | −1.9322 | −1.9049 | −1.8896 | 3.4270 | 3.4358 | 3.4564 |
| (0, 0.5, 0.333) | −1.9191 | −1.9067 | −1.8861 | 3.4329 | 3.4361 | 3.4553 |
| (0.333, 0.333, −0.333) | −1.9329 | −1.9019 | −1.8930 | 3.4273 | 3.4358 | 3.4561 |
| (0.333, 0.5, 0.333) | −1.9278 | −1.9061 | −1.8862 | 3.4335 | 3.4367 | 3.4558 |
| (0, 0.5, 0.5) | −1.9165 | −1.9064 | −1.8867 | 3.4331 | 3.4357 | 3.4553 |
| (0.5, 0.5, 0.333) | −1.9294 | −1.9025 | −1.8878 | 3.4336 | 3.4371 | 3.4560 |
| (0.167, 0.5, 0.333) | −1.9211 | −1.9063 | −1.8885 | 3.4333 | 3.4361 | 3.4556 |
| (0.167, 0.5, 0) | −1.9251 | −1.9046 | −1.8886 | 3.4337 | 3.4365 | 3.4556 |
| (0.333, 0.5, 0.167) | −1.9331 | −1.9065 | −1.8887 | 3.4333 | 3.4376 | 3.4554 |
| (0.333, 0.5, −0.167) | −1.9286 | −1.9016 | −1.8887 | 3.4336 | 3.4370 | 3.4558 |
| (0.167, 0.5, 0.5) | −1.9172 | −1.9086 | −1.8889 | 3.4337 | 3.4355 | 3.4556 |
| (0.5, 0.5, 0) | −1.9386 | −1.9063 | −1.8889 | 3.4334 | 3.4385 | 3.4551 |
| (0.167, 0.5, 0.167) | −1.9273 | −1.9049 | −1.8892 | 3.4333 | 3.4368 | 3.4556 |
| (0.167, 0.5, −0.167) | −1.9211 | −1.9060 | −1.8892 | 3.4335 | 3.4366 | 3.4557 |
| (0.333, 0.5, 0) | −1.9345 | −1.9042 | −1.8896 | 3.4335 | 3.4376 | 3.4554 |
| (0.167, 0.5, −0.333) | −1.9208 | −1.9070 | −1.8904 | 3.4334 | 3.4362 | 3.4555 |
| (0.333, 0.5, 0.5) | −1.9255 | −1.9072 | −1.8921 | 3.4340 | 3.4362 | 3.4559 |
| (0.333, 0.5, −0.333) | −1.9254 | −1.8996 | −1.8979 | 3.4338 | 3.4367 | 3.4559 |
| (0.5, 0.5, 0.5) | −1.9212 | −1.9066 | −1.8959 | 3.4340 | 3.4369 | 3.4560 |

BoltzTraP2 returned −1.8770 eV for the valence band's top and 3.4181 eV for the conduction band's bottom. Their difference is a gap of 5.295 eV, against 5.302 eV in the run that relaxed the cell, which had rVV10 and other settings. A semilocal gap is too narrow, and a hybrid functional widens it by mixing in exact exchange. In separate runs in our DFT code, the dielectric-dependent hybrid of r²SCAN made this state's gap 5.681 eV wider than r²SCAN did, so for transport the two sides were moved that much further apart. That matters only for carriers that heat excites across it, and leaves the masses as they are.

A series can swing between its points, so 32 further k-points beside the edges were calculated and kept out of the fit:

| k | V1 calculated | V1 fitted | C1 calculated | C1 fitted |
| --- | --- | --- | --- | --- |
| (0.005, −0.005, 0.488) | −1.8788 | −1.8787 | 3.4183 | 3.4184 |
| (−0.026, −0.028, −0.455) | −1.8790 | −1.8790 | 3.4181 | 3.4184 |
| (−0.016, 0.079, 0.469) | −1.8791 | −1.8789 | 3.4176 | 3.4182 |
| (−0.068, 0.021, −0.394) | −1.8813 | −1.8814 | 3.4186 | 3.4187 |
| (0.005, 0.162, 0.321) | −1.8799 | −1.8799 | 3.4183 | 3.4184 |
| (−0.026, 0.139, 0.378) | −1.8797 | −1.8796 | 3.4180 | 3.4182 |
| (−0.016, 0.246, 0.302) | −1.8804 | −1.8804 | 3.4206 | 3.4200 |
| (−0.068, 0.188, 0.439) | −1.8812 | −1.8812 | 3.4189 | 3.4187 |
| (0.005, 0.162, 0.488) | −1.8803 | −1.8802 | 3.4185 | 3.4184 |
| (−0.026, 0.139, −0.455) | −1.8812 | −1.8814 | 3.4183 | 3.4185 |
| (−0.016, 0.246, 0.469) | −1.8815 | −1.8817 | 3.4206 | 3.4201 |
| (−0.068, 0.188, −0.394) | −1.8851 | −1.8859 | 3.4196 | 3.4194 |
| (0.171, −0.005, 0.488) | −1.8872 | −1.8872 | 3.4185 | 3.4184 |
| (0.14, −0.028, −0.455) | −1.8853 | −1.8857 | 3.4183 | 3.4184 |
| (0.15, 0.079, 0.469) | −1.8853 | −1.8856 | 3.4181 | 3.4184 |
| (0.099, 0.021, −0.394) | −1.8845 | −1.8848 | 3.4186 | 3.4185 |
| (0.171, −0.005, −0.345) | −1.8885 | −1.8885 | 3.4185 | 3.4185 |
| (0.14, −0.028, −0.288) | −1.8891 | −1.8892 | 3.4185 | 3.4185 |
| (0.15, 0.079, −0.364) | −1.8877 | −1.8876 | 3.4189 | 3.4189 |
| (0.099, 0.021, −0.227) | −1.8910 | −1.8906 | 3.4189 | 3.4188 |
| (−0.495, −0.005, 0.488) | −1.8770 | −1.8770 | 3.4181 | 3.4181 |
| (0.474, −0.028, −0.455) | −1.8771 | −1.8771 | 3.4181 | 3.4182 |
| (0.484, 0.079, 0.469) | −1.8771 | −1.8770 | 3.4184 | 3.4185 |
| (0.432, 0.021, −0.394) | −1.8789 | −1.8786 | 3.4184 | 3.4186 |
| (−0.495, 0.162, 0.321) | −1.8806 | −1.8806 | 3.4196 | 3.4196 |
| (0.474, 0.139, 0.378) | −1.8791 | −1.8792 | 3.4192 | 3.4192 |
| (0.484, 0.246, 0.302) | −1.8809 | −1.8810 | 3.4220 | 3.4217 |
| (0.432, 0.188, 0.439) | −1.8781 | −1.8779 | 3.4204 | 3.4202 |
| (−0.495, 0.162, 0.488) | −1.8795 | −1.8795 | 3.4199 | 3.4199 |
| (0.474, 0.139, −0.455) | −1.8804 | −1.8804 | 3.4197 | 3.4198 |
| (0.484, 0.246, 0.469) | −1.8808 | −1.8806 | 3.4225 | 3.4222 |
| (0.432, 0.188, −0.394) | −1.8850 | −1.8853 | 3.4214 | 3.4212 |

Over all the bands, weighted by how near each level is to its edge, the root mean square miss is 0.6 meV. The series doesn't overshoot the calculated edges.

### Valleys and band edges

A valley is a minimum of a band's distance from the gap. Minima with a barrier of under 15 meV between them count as one valley, which is placed at a point of symmetry if it holds one, and its depth is that of its lowest point. These lie within 0.3 eV of their edge. Copies are those that symmetry makes, less any that are joined in that way, and more copies or bands hold more carriers at the same energy.

| Carriers | k | Depth (eV) | Copies | Bands |
| --- | --- | --- | --- | --- |
| holes | (0.5, 0, 0.5) | 0.000 | 1 | 1 |
| holes | (0, 0, 0) | 0.022 | 1 | 1 |
| holes | (0, 0.5, 0.5) | 0.039 | 1 | 1 |
| holes | (0, 0, 0) | 0.058 | 1 | 2 |
| holes | (0, 0.5, 0.5) | 0.079 | 1 | 1 |
| holes | (0, 0, 0.5) | 0.102 | 1 | 1 |
| holes | (0, 0, 0) | 0.106 | 1 | 1 |
| holes | (0, 0.5, 0.5) | 0.256 | 1 | 1 |
| holes | (0, 0.5, 0) | 0.287 | 1 | 1 |
| electrons | (0.5, 0, 0.5) | 0.000 | 1 | 1 |
| electrons | (0, 0, 0.5) | 0.001 | 1 | 1 |
| electrons | (0, 0, 0) | 0.021 | 1 | 1 |
| electrons | (0, 0.5, 0) | 0.040 | 1 | 1 |
| electrons | (0, 0, 0) | 0.047 | 1 | 1 |
| electrons | (0, 0.5, 0.5) | 0.070 | 1 | 1 |
| electrons | (0.5, 0, 0) | 0.106 | 1 | 1 |
| electrons | (0, 0.5, 0.5) | 0.158 | 1 | 1 |
| electrons | (0, 0.5, 0) | 0.162 | 1 | 1 |

The highest valence band is 0.02 eV wide among the calculated points, and the lowest conduction band 0.02 eV.

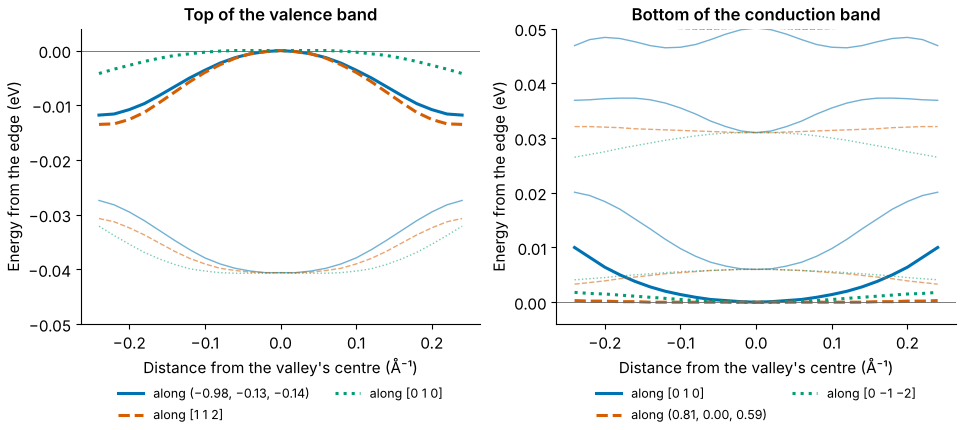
The interpolated bands of Na2Li2TiSiF12 (S45) near each edge, in r²SCAN, along the three principal axes of that side's conductivity. Thick lines are the band at the edge, and thin ones any of the next three that come into view. The two panels have their own scales.

The band at the holes' edge, in eV from that edge, through k = (0.5, 0, 0.5):

| Distance (Å⁻¹) | Along (−0.98, −0.13, −0.14) | Along [1 1 2] | Along [0 1 0] |
| --- | --- | --- | --- |
| −0.24 | −0.0118 | −0.0135 | −0.0042 |
| −0.22 | −0.0116 | −0.0134 | −0.0034 |
| −0.20 | −0.0108 | −0.0126 | −0.0027 |
| −0.18 | −0.0097 | −0.0113 | −0.0020 |
| −0.16 | −0.0082 | −0.0095 | −0.0014 |
| −0.14 | −0.0066 | −0.0076 | −0.0009 |
| −0.12 | −0.0050 | −0.0057 | −0.0006 |
| −0.10 | −0.0036 | −0.0040 | −0.0003 |
| −0.08 | −0.0023 | −0.0026 | −0.0001 |
| −0.06 | −0.0013 | −0.0014 | 0.0000 |
| −0.04 | −0.0006 | −0.0006 | 0.0000 |
| −0.02 | −0.0002 | −0.0002 | 0.0000 |
| 0.00 | 0.0000 | 0.0000 | 0.0000 |
| 0.02 | −0.0002 | −0.0002 | 0.0000 |
| 0.04 | −0.0006 | −0.0006 | 0.0000 |
| 0.06 | −0.0013 | −0.0014 | 0.0000 |
| 0.08 | −0.0023 | −0.0026 | −0.0001 |
| 0.10 | −0.0036 | −0.0040 | −0.0003 |
| 0.12 | −0.0050 | −0.0057 | −0.0006 |
| 0.14 | −0.0066 | −0.0076 | −0.0009 |
| 0.16 | −0.0082 | −0.0095 | −0.0014 |
| 0.18 | −0.0097 | −0.0113 | −0.0020 |
| 0.20 | −0.0108 | −0.0126 | −0.0027 |
| 0.22 | −0.0116 | −0.0134 | −0.0034 |
| 0.24 | −0.0118 | −0.0135 | −0.0042 |

Its rise is its mean move away from the gap at ±0.04 Å⁻¹, and a parabola has m/mₑ = 3.81 eV Å² × k² over that rise. These masses are the fitted series' at this one point, and the next section's average over all the warm carriers.

| Along | Rise (meV) | Mass (mₑ) |
| --- | --- | --- |
| (−0.98, −0.13, −0.14) | 0.60 | 10 |
| [1 1 2] | 0.60 | 10 |
| [0 1 0] | 0.00 | flat |

The band at the electrons' edge, in eV from that edge, through k = (0.5, 0, 0.5):

| Distance (Å⁻¹) | Along [0 1 0] | Along (0.81, 0.00, 0.59) | Along [0 −1 −2] |
| --- | --- | --- | --- |
| −0.24 | 0.0100 | 0.0003 | 0.0018 |
| −0.22 | 0.0082 | 0.0002 | 0.0016 |
| −0.20 | 0.0064 | 0.0002 | 0.0015 |
| −0.18 | 0.0050 | 0.0001 | 0.0013 |
| −0.16 | 0.0038 | 0.0001 | 0.0011 |
| −0.14 | 0.0028 | 0.0000 | 0.0009 |
| −0.12 | 0.0020 | 0.0000 | 0.0007 |
| −0.10 | 0.0014 | 0.0000 | 0.0005 |
| −0.08 | 0.0009 | 0.0000 | 0.0003 |
| −0.06 | 0.0005 | 0.0000 | 0.0002 |
| −0.04 | 0.0003 | 0.0000 | 0.0001 |
| −0.02 | 0.0001 | 0.0000 | 0.0000 |
| 0.00 | 0.0000 | 0.0000 | 0.0000 |
| 0.02 | 0.0001 | 0.0000 | 0.0000 |
| 0.04 | 0.0003 | 0.0000 | 0.0001 |
| 0.06 | 0.0005 | 0.0000 | 0.0002 |
| 0.08 | 0.0009 | 0.0000 | 0.0003 |
| 0.10 | 0.0014 | 0.0000 | 0.0005 |
| 0.12 | 0.0020 | 0.0000 | 0.0007 |
| 0.14 | 0.0028 | 0.0000 | 0.0009 |
| 0.16 | 0.0038 | 0.0001 | 0.0011 |
| 0.18 | 0.0050 | 0.0001 | 0.0013 |
| 0.20 | 0.0064 | 0.0002 | 0.0015 |
| 0.22 | 0.0082 | 0.0002 | 0.0016 |
| 0.24 | 0.0100 | 0.0003 | 0.0018 |

Its rises and masses are found in the same way. A rise that is smaller than the fit's miss gives only a rough mass.

| Along | Rise (meV) | Mass (mₑ) |
| --- | --- | --- |
| [0 1 0] | 0.30 | 20 |
| (0.81, 0.00, 0.59) | 0.00 | flat |
| [0 −1 −2] | 0.10 | flat |

### Effective masses

The mass that counts for conduction averages over every valley and band that the carriers occupy. With one time τ between collisions, σ = ne²τ/m, so the calculated σ/τ and n give the tensor 1/m without any knowledge of τ.

For holes at 300 K, BoltzTraP2 returned these densities and conductivities, with σ/τ in 10¹⁶ S/(m s):

| Fermi level into the band (eV) | Holes per cm³ | xx | xy | xz | yy | yz | zz |
| --- | --- | --- | --- | --- | --- | --- | --- |
| −0.330 | 1.15×10¹⁶ | 0.0003 | 0.0000 | 0.0000 | 0.0002 | 0.0000 | 0.0002 |
| −0.310 | 2.50×10¹⁶ | 0.0006 | 0.0000 | 0.0000 | 0.0004 | 0.0000 | 0.0005 |
| −0.290 | 5.41×10¹⁶ | 0.0013 | 0.0001 | 0.0000 | 0.0008 | 0.0000 | 0.0011 |
| −0.270 | 1.17×10¹⁷ | 0.0027 | 0.0001 | 0.0001 | 0.0017 | 0.0000 | 0.0024 |
| −0.250 | 2.54×10¹⁷ | 0.0059 | 0.0003 | 0.0001 | 0.0038 | 0.0000 | 0.0051 |
| −0.230 | 5.51×10¹⁷ | 0.0128 | 0.0006 | 0.0003 | 0.0082 | 0.0000 | 0.0111 |
| −0.210 | 1.20×10¹⁸ | 0.0278 | 0.0014 | 0.0006 | 0.0178 | 0.0001 | 0.0240 |
| −0.190 | 2.59×10¹⁸ | 0.0603 | 0.0030 | 0.0012 | 0.0386 | 0.0002 | 0.0520 |
| −0.170 | 5.61×10¹⁸ | 0.1307 | 0.0064 | 0.0026 | 0.0836 | 0.0004 | 0.1127 |
| −0.150 | 1.22×10¹⁹ | 0.2830 | 0.0138 | 0.0056 | 0.1810 | 0.0009 | 0.2439 |
| −0.130 | 2.63×10¹⁹ | 0.6116 | 0.0298 | 0.0120 | 0.3916 | 0.0019 | 0.5269 |
| −0.110 | 5.68×10¹⁹ | 1.3174 | 0.0640 | 0.0257 | 0.8456 | 0.0040 | 1.1335 |

Between those rows, the 1.0×10¹⁷ holes per cm³ of a net doping of 10¹⁷ have this σ/τ, in the same unit:

```
    0.002330     0.000114     0.000046
    0.000114     0.001488     0.000008
    0.000046     0.000008     0.002009
```

Dividing by ne²/mₑ = 0.2818, also in that unit, gives 1/m in 1/mₑ:

```
    0.00827     0.00040     0.00016
    0.00040     0.00528     0.00003
    0.00016     0.00003     0.00713
```

Its principal masses are over 30 along (0.98, 0.13, 0.14), over 30 along [1 1 2] and over 30 along [0 1 0]. The conductivity mass of grains side by side is their harmonic mean, 145 mₑ, which says only that the band is flat and its carriers are localised. The Fermi level lies 0.274 eV from the edge, inside the gap, where one parabolic band of free electrons would hold 6.23×10¹⁴ per cm³. The density-of-states mass is therefore (1.00×10¹⁷/6.23×10¹⁴)^(2/3) = 29.5 mₑ.

With four different tenths of the k-points left out of the fit, though never the two at the edges, the conductivity mass is 147.0, 146.9, 147.0 and 151.1. Its largest change, 6.0 mₑ, is taken as the error from the sampling.

For electrons at 300 K, BoltzTraP2 returned these densities and conductivities, with σ/τ in 10¹⁶ S/(m s):

| Fermi level into the band (eV) | Electrons per cm³ | xx | xy | xz | yy | yz | zz |
| --- | --- | --- | --- | --- | --- | --- | --- |
| −0.340 | 1.30×10¹⁶ | 0.0000 | 0.0000 | 0.0000 | 0.0006 | 0.0000 | 0.0000 |
| −0.320 | 2.81×10¹⁶ | 0.0000 | 0.0000 | 0.0000 | 0.0012 | 0.0000 | 0.0000 |
| −0.300 | 6.10×10¹⁶ | 0.0001 | 0.0000 | 0.0000 | 0.0027 | 0.0000 | 0.0001 |
| −0.280 | 1.32×10¹⁷ | 0.0001 | 0.0000 | 0.0000 | 0.0058 | 0.0000 | 0.0001 |
| −0.260 | 2.87×10¹⁷ | 0.0003 | 0.0000 | 0.0000 | 0.0125 | 0.0000 | 0.0003 |
| −0.240 | 6.22×10¹⁷ | 0.0006 | 0.0000 | 0.0000 | 0.0272 | −0.0001 | 0.0006 |
| −0.220 | 1.35×10¹⁸ | 0.0013 | 0.0000 | 0.0001 | 0.0590 | −0.0002 | 0.0012 |
| −0.200 | 2.92×10¹⁸ | 0.0028 | −0.0001 | 0.0002 | 0.1278 | −0.0004 | 0.0026 |
| −0.180 | 6.33×10¹⁸ | 0.0060 | −0.0002 | 0.0004 | 0.2768 | −0.0009 | 0.0057 |
| −0.160 | 1.37×10¹⁹ | 0.0130 | −0.0005 | 0.0009 | 0.5992 | −0.0020 | 0.0124 |
| −0.140 | 2.97×10¹⁹ | 0.0281 | −0.0010 | 0.0020 | 1.2954 | −0.0044 | 0.0268 |
| −0.120 | 6.41×10¹⁹ | 0.0607 | −0.0021 | 0.0043 | 2.7921 | −0.0094 | 0.0579 |

Between those rows, the 1.0×10¹⁷ electrons per cm³ of a net doping of 10¹⁷ have this σ/τ, in the same unit:

```
    0.000095    -0.000003     0.000007
   -0.000003     0.004376    -0.000015
    0.000007    -0.000015     0.000091
```

Dividing by ne²/mₑ = 0.2818, also in that unit, gives 1/m in 1/mₑ:

```
    0.00034    -0.00001     0.00002
   -0.00001     0.01553    -0.00005
    0.00002    -0.00005     0.00032
```

Its principal masses are over 30 along [0 1 0], over 30 along (0.81, 0.00, 0.59) and over 30 along [0 1 2]. The conductivity mass of grains side by side is their harmonic mean, 185 mₑ, which says only that the band is flat and its carriers are localised. The Fermi level lies 0.287 eV from the edge, inside the gap, where one parabolic band of free electrons would hold 3.75×10¹⁴ per cm³. The density-of-states mass is therefore (1.00×10¹⁷/3.75×10¹⁴)^(2/3) = 41.4 mₑ.

With four different tenths of the k-points left out of the fit, though never the two at the edges, the conductivity mass is 189.6, 187.3, 189.3 and 189.7. Its largest change, 4.3 mₑ, is taken as the error from the sampling. BoltzTraP2's four fits and sums, for both carriers, took 42 s on 4 CPUs (AMD EPYC).

Hotter carriers reach further from the edge, where a band is no longer a parabola and other valleys begin:

| Carriers | T (K) | Lightest | Middle | Heaviest | Conductivity mass | Density-of-states mass |
| --- | --- | --- | --- | --- | --- | --- |
| holes | 300 | over 30 | over 30 | over 30 | over 30 | 29.5 |
| holes | 600 | over 30 | over 30 | over 30 | over 30 | 24.0 |
| holes | 900 | over 30 | over 30 | over 30 | over 30 | 20.4 |
| electrons | 300 | over 30 | over 30 | over 30 | over 30 | over 30 |
| electrons | 600 | over 30 | over 30 | over 30 | over 30 | 28.7 |
| electrons | 900 | over 30 | over 30 | over 30 | over 30 | 22.6 |

### The undoped crystal

A band holds carriers as N = 2(m kT/2πħ²)^(3/2) levels at its edge would, with m the density-of-states mass above. Heat then excites nᵢ = √(N_c N_v) exp(−E_g/2kT) of each kind. The gap is 5.295 + 5.681 = 10.976 eV, with the correction from the dielectric-dependent hybrid of r²SCAN, and is kept at its value for atoms at rest. Hybrids differ in how much exact exchange they mix in, and so in the gap. In the calculation of this polymorph's optics, HSE06 widens it by 7.029 − 5.301 = 1.728 eV. That would multiply nᵢ at 300 K by exp((5.681 − 1.728) eV/2kT), which is about 1.6×10³³, and shows how uncertain nᵢ is.

| T (K) | N_c (per cm³) | N_v (per cm³) | E_g/2kT | nᵢ (per cm³) | Fermi level above the valence top (eV) |
| --- | --- | --- | --- | --- | --- |
| 300 | 6.69×10²¹ | 4.03×10²¹ | 212.29 | 3.32×10⁻⁷¹ | 5.481 |
| 600 | 1.09×10²² | 8.32×10²¹ | 106.14 | 7.62×10⁻²⁵ | 5.481 |
| 900 | 1.40×10²² | 1.20×10²² | 70.76 | 2.40×10⁻⁹ | 5.482 |

### Limits

A mass's error bar is its largest change when a tenth of the k-points is left out of the fit. That covers the sampling alone, and not the functional or the model. No Boltzmann mobility is given for holes. The holes' conductivity mass is over 3 electron masses, so they would go only about an atomic spacing between collisions, and band transport doesn't describe them. No Boltzmann mobility is given for electrons. The electrons' conductivity mass is over 3 electron masses, so they would go only about an atomic spacing between collisions, and band transport doesn't describe them. Whether the crystal can be doped is a question for its defects.

## Thermoelectric transport in Na2Li2TiSiF12 (S45)

The bands are VASP's, in r²SCAN, with a Hubbard U where the polymorph has one.

The values are those of state S45, which stands for the polymorph. The bands, and any rates of scattering, are those of the calculation of the carriers.

### From the bands alone

The Seebeck coefficient S is the mean entropy that a carrier takes with it, over its charge. It depends on how the time between collisions changes with energy, and not on its size, so with few carriers, all of one kind, the bands nearly settle it. Rigid bands are filled to each doping. Two simple models show how much it hangs on the scattering: one time for all carriers, and a rate in proportion to the density of states, as sound waves give. σ/τ is the conductivity for each second of that one time. A mean S is tr(σS)/tr σ, in which each direction counts by its conductivity, so off-diagonal terms can put it outside the three entries shown. The second model's rate can turn the sign of S, which is that model's doing and no prediction. Where heat excites about as many carriers as the doping gives, electrons and holes cancel in S, which then hangs on the gap and on the ratio of their times.

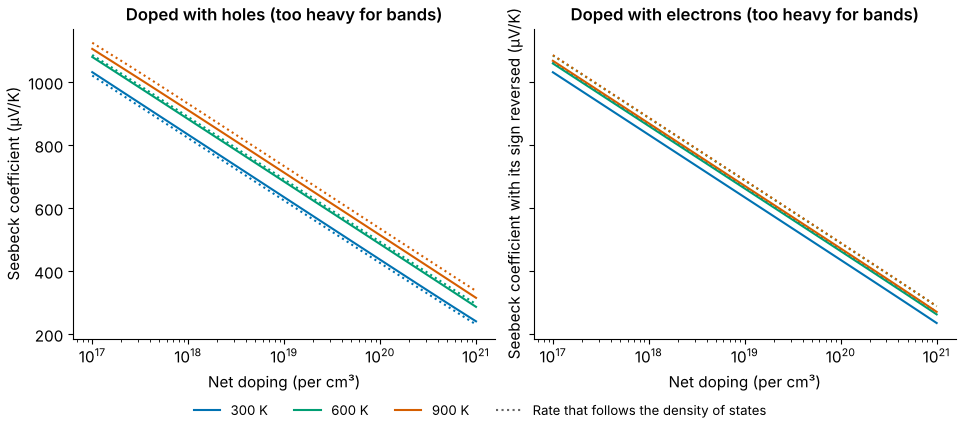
The Seebeck coefficient of Na2Li2TiSiF12 (S45) from its bands alone, for grains side by side. Solid lines give every carrier the same time between collisions, and dotted ones a rate of scattering in proportion to the density of states. Where the carriers are too heavy for bands, the values are only formal.

With holes, which are too heavy for band transport, so that these are formal values, BoltzTraP2's sums give the following, with S in μV/K:

| T (K) | Net doping per cm³ | Fermi level into the band (eV) | S xx | S yy | S zz | Mean S | Mean S in the second model | σ/τ (S/(m s)) |
| --- | --- | --- | --- | --- | --- | --- | --- | --- |
| 300 | 10¹⁷ | −0.274 | +1036 | +1071 | +998 | +1031 | +1021 | 1.94×10¹³ |
| 300 | 3×10¹⁷ | −0.246 | +941 | +977 | +903 | +937 | +926 | 5.83×10¹³ |
| 300 | 10¹⁸ | −0.215 | +837 | +873 | +799 | +833 | +822 | 1.94×10¹⁴ |
| 300 | 3×10¹⁸ | −0.186 | +743 | +778 | +705 | +738 | +728 | 5.83×10¹⁴ |
| 300 | 10¹⁹ | −0.155 | +639 | +675 | +601 | +635 | +624 | 1.94×10¹⁵ |
| 300 | 3×10¹⁹ | −0.127 | +544 | +580 | +506 | +540 | +529 | 5.81×10¹⁵ |
| 300 | 10²⁰ | −0.095 | +441 | +476 | +403 | +437 | +426 | 1.93×10¹⁶ |
| 300 | 3×10²⁰ | −0.066 | +347 | +381 | +308 | +342 | +332 | 5.68×10¹⁶ |
| 300 | 10²¹ | −0.033 | +247 | +276 | +204 | +241 | +231 | 1.79×10¹⁷ |
| 600 | 10¹⁷ | −0.586 | +1087 | +1090 | +1057 | +1080 | +1086 | 1.16×10¹³ |
| 600 | 3×10¹⁷ | −0.529 | +993 | +996 | +963 | +986 | +993 | 3.50×10¹³ |
| 600 | 10¹⁸ | −0.467 | +889 | +893 | +860 | +882 | +889 | 1.17×10¹⁴ |
| 600 | 3×10¹⁸ | −0.410 | +795 | +798 | +765 | +788 | +795 | 3.50×10¹⁴ |
| 600 | 10¹⁹ | −0.348 | +691 | +695 | +662 | +684 | +691 | 1.17×10¹⁵ |
| 600 | 3×10¹⁹ | −0.291 | +596 | +600 | +567 | +590 | +597 | 3.49×10¹⁵ |
| 600 | 10²⁰ | −0.228 | +493 | +496 | +463 | +486 | +493 | 1.16×10¹⁶ |
| 600 | 3×10²⁰ | −0.171 | +398 | +401 | +369 | +391 | +399 | 3.46×10¹⁶ |
| 600 | 10²¹ | −0.107 | +294 | +296 | +265 | +287 | +295 | 1.12×10¹⁷ |
| 900 | 10¹⁷ | −0.907 | +1105 | +1114 | +1095 | +1105 | +1125 | 8.66×10¹² |
| 900 | 3×10¹⁷ | −0.822 | +1011 | +1025 | +1002 | +1013 | +1034 | 2.61×10¹³ |
| 900 | 10¹⁸ | −0.728 | +908 | +924 | +899 | +911 | +931 | 8.71×10¹³ |
| 900 | 3×10¹⁸ | −0.643 | +813 | +830 | +804 | +816 | +837 | 2.61×10¹⁴ |
| 900 | 10¹⁹ | −0.550 | +709 | +726 | +701 | +713 | +733 | 8.71×10¹⁴ |
| 900 | 3×10¹⁹ | −0.465 | +615 | +631 | +606 | +618 | +639 | 2.61×10¹⁵ |
| 900 | 10²⁰ | −0.371 | +511 | +528 | +503 | +514 | +535 | 8.69×10¹⁵ |
| 900 | 3×10²⁰ | −0.285 | +416 | +433 | +408 | +420 | +440 | 2.59×10¹⁶ |
| 900 | 10²¹ | −0.189 | +312 | +329 | +305 | +315 | +337 | 8.47×10¹⁶ |

With four different tenths of the k-points left out of the fit, the mean S at 300 K and 10¹⁹ holes per cm³ is +634.9, +634.3, +633.9 and +636.1.

With electrons, which are too heavy for band transport, so that these are formal values, BoltzTraP2's sums give the following, with S in μV/K:

| T (K) | Net doping per cm³ | Fermi level into the band (eV) | S xx | S yy | S zz | Mean S | Mean S in the second model | σ/τ (S/(m s)) |
| --- | --- | --- | --- | --- | --- | --- | --- | --- |
| 300 | 10¹⁷ | −0.287 | −1067 | −1030 | −1063 | −1031 | −1064 | 1.52×10¹³ |
| 300 | 3×10¹⁷ | −0.259 | −972 | −935 | −968 | −936 | −969 | 4.56×10¹³ |
| 300 | 10¹⁸ | −0.228 | −869 | −831 | −865 | −833 | −865 | 1.52×10¹⁴ |
| 300 | 3×10¹⁸ | −0.199 | −774 | −736 | −770 | −738 | −771 | 4.56×10¹⁴ |
| 300 | 10¹⁹ | −0.168 | −670 | −633 | −666 | −634 | −667 | 1.52×10¹⁵ |
| 300 | 3×10¹⁹ | −0.140 | −576 | −538 | −572 | −540 | −572 | 4.55×10¹⁵ |
| 300 | 10²⁰ | −0.108 | −472 | −434 | −468 | −436 | −468 | 1.51×10¹⁶ |
| 300 | 3×10²⁰ | −0.080 | −376 | −339 | −372 | −341 | −374 | 4.46×10¹⁶ |
| 300 | 10²¹ | −0.047 | −270 | −234 | −266 | −235 | −270 | 1.41×10¹⁷ |
| 600 | 10¹⁷ | −0.600 | −1078 | −1058 | −1072 | −1059 | −1084 | 8.03×10¹² |
| 600 | 3×10¹⁷ | −0.543 | −983 | −963 | −977 | −964 | −990 | 2.41×10¹³ |
| 600 | 10¹⁸ | −0.481 | −879 | −860 | −874 | −861 | −886 | 8.03×10¹³ |
| 600 | 3×10¹⁸ | −0.424 | −785 | −765 | −779 | −766 | −791 | 2.41×10¹⁴ |
| 600 | 10¹⁹ | −0.362 | −681 | −661 | −675 | −662 | −688 | 8.03×10¹⁴ |
| 600 | 3×10¹⁹ | −0.305 | −586 | −567 | −580 | −567 | −593 | 2.41×10¹⁵ |
| 600 | 10²⁰ | −0.242 | −482 | −463 | −477 | −464 | −489 | 7.99×10¹⁵ |
| 600 | 3×10²⁰ | −0.185 | −387 | −367 | −381 | −368 | −394 | 2.37×10¹⁶ |
| 600 | 10²¹ | −0.121 | −281 | −262 | −275 | −263 | −289 | 7.64×10¹⁶ |
| 900 | 10¹⁷ | −0.919 | −1081 | −1067 | −1076 | −1067 | −1085 | 5.37×10¹² |
| 900 | 3×10¹⁷ | −0.834 | −987 | −972 | −981 | −973 | −991 | 1.61×10¹³ |
| 900 | 10¹⁸ | −0.740 | −883 | −868 | −878 | −869 | −887 | 5.37×10¹³ |
| 900 | 3×10¹⁸ | −0.655 | −788 | −774 | −783 | −774 | −792 | 1.61×10¹⁴ |
| 900 | 10¹⁹ | −0.562 | −685 | −670 | −679 | −671 | −689 | 5.37×10¹⁴ |
| 900 | 3×10¹⁹ | −0.476 | −590 | −575 | −584 | −576 | −594 | 1.61×10¹⁵ |
| 900 | 10²⁰ | −0.383 | −486 | −471 | −480 | −472 | −490 | 5.35×10¹⁵ |
| 900 | 3×10²⁰ | −0.297 | −391 | −376 | −385 | −377 | −395 | 1.59×10¹⁶ |
| 900 | 10²¹ | −0.201 | −285 | −270 | −279 | −271 | −289 | 5.13×10¹⁶ |

With four different tenths of the k-points left out of the fit, the mean S at 300 K and 10¹⁹ electrons per cm³ is −633.3, −633.4, −633.4 and −632.9.

### Limits

The error bar on a Seebeck coefficient from the bands alone is its largest change when a tenth of the k-points is left out of the fit. That covers the sampling alone, and not the functional or the model. No power factor is given for holes. The holes' conductivity mass is over 3 electron masses, so they would go only about an atomic spacing between collisions, and band transport doesn't describe them. No power factor is given for electrons. The electrons' conductivity mass is over 3 electron masses, so they would go only about an atomic spacing between collisions, and band transport doesn't describe them. The holes are so heavy that they may hop, and the Seebeck coefficient of a band then doesn't apply. The electrons are so heavy that they may hop, and the Seebeck coefficient of a band then doesn't apply. The bands are taken as rigid, and as they are at 0 K. Whether the crystal can be doped so far, or survives these temperatures, isn't decided here.
